# Simulated properties of ErCrInO5, polymorph S976

The nominal charges in ErCrInO5 are Er +3, Cr +6, In +1 and O -2. A structure search gave the polymorphs and their orderings their names. “The learned potential” is the interatomic potential of that search. Our DFT code, like VASP, is a plane-wave DFT code. These logs supplement a report on the compound, whose other calculations supply the inputs that aren't derived here.

S976, an ordered state, as relaxed in r²SCAN+rVV10 with no U, in fractional coordinates:
Pmn21; a 12.259, b 5.540, c 5.221, α 90.0, β 90.0, γ 90.0
Er 2a 0.000 0.000 0.489
Er 2a 0.000 0.491 0.950
Cr 4b 0.343 0.949 0.460
In 4b 0.168 0.548 0.462
O 4b 0.823 0.388 0.103
O 2a 0.500 0.901 0.588
O 4b 0.806 0.934 0.287
O 2a 0.500 0.387 0.855
O 4b 0.391 0.743 0.185
O 4b 0.886 0.788 0.785
Er has 6 or 8 O at 2.16–2.39 Å; Cr has 6 O at 1.80–2.06 Å; In has 6 O at 2.07–2.35 Å.
By those neighbours, the Er polyhedra share corners and edges with one another and form sheets; the Cr polyhedra share corners with one another and form sheets; the In polyhedra share corners with one another and form sheets. All the bonds between cations and anions together form a three-dimensional network.

A calculation below may use another cell or other axes, or relax the structure again.

## Magnetism of ErCrInO5, polymorph S976

These runs look for the magnetic ground state. They fix a Hubbard U, try several fillings of the open shells, and go on to compare spin orders where there are any to compare.

Starting structure, polymorph S976, as r²SCAN+rVV10 relaxed it
atoms  volume (Å³ an atom)
32     11.080

Our DFT code, linear response in r²SCAN+U, polymorph S976, in a first state, with U in = Cr 4.0 eV, Er 4.0 eV, cell repeated 2×1×1
Crystal: 64 atoms, lattice volume = 709.122 Å³
Cr (atom 20 and its equivalents): n₀ = 4.1270, χ₀ = -0.4184 eV⁻¹, χ = -0.1380 eV⁻¹, U = 4.856 eV
Cr (atom 21 and its equivalents): n₀ = 4.1383, χ₀ = -0.4279 eV⁻¹, χ = -0.1378 eV⁻¹, U = 4.918 eV
Cr (atom 22 and its equivalents): n₀ = 4.1280, χ₀ = -0.4181 eV⁻¹, χ = -0.1377 eV⁻¹, U = 4.870 eV
Cr (atom 23 and its equivalents): n₀ = 4.1279, χ₀ = -0.4178 eV⁻¹, χ = -0.1377 eV⁻¹, U = 4.869 eV
Er (atom 28 and its equivalents): n₀ = 10.9975, χ₀ = -0.0121 eV⁻¹, χ = -0.0121 eV⁻¹, U = -0.024 eV
Er (atom 29 and its equivalents): n₀ = 10.9975, χ₀ = -0.0121 eV⁻¹, χ = -0.0121 eV⁻¹, U = -0.022 eV
Er (atom 30 and its equivalents): n₀ = 11.0010, χ₀ = -0.0124 eV⁻¹, χ = -0.0124 eV⁻¹, U = 0.025 eV
Er (atom 31 and its equivalents): n₀ = 11.0007, χ₀ = -0.0123 eV⁻¹, χ = -0.0123 eV⁻¹, U = 0.045 eV

Mean energy of the shell's filled levels (eV), polymorph S976, and the U at which r²SCAN+U meets HSE06: U in + (HSE06 − at U in) / (at U in + 1 − at U in)
element  measured from                      HSE06   at U in  at U in + 1  U (eV)
Er       the mean of the filled O p levels  -0.784  -1.189   -1.731       3.25

Our DFT code, linear response in r²SCAN+U, polymorph S976, in the lowest state of the search below, with U in = Cr 4.88 eV, Er 3.25 eV, cell repeated 2×1×1
Crystal: 64 atoms, lattice volume = 709.122 Å³
Cr (atom 20 and its equivalents): n₀ = 4.1166, χ₀ = -0.4058 eV⁻¹, χ = -0.1336 eV⁻¹, U = 5.022 eV
Cr (atom 21 and its equivalents): n₀ = 4.1166, χ₀ = -0.4058 eV⁻¹, χ = -0.1336 eV⁻¹, U = 5.022 eV
Cr (atom 22 and its equivalents): n₀ = 4.1166, χ₀ = -0.4058 eV⁻¹, χ = -0.1336 eV⁻¹, U = 5.022 eV
Cr (atom 23 and its equivalents): n₀ = 4.1166, χ₀ = -0.4058 eV⁻¹, χ = -0.1336 eV⁻¹, U = 5.022 eV
Er (atom 28 and its equivalents): n₀ = 11.0008, χ₀ = -0.0137 eV⁻¹, χ = -0.0136 eV⁻¹, U = 0.727 eV
Er (atom 29 and its equivalents): n₀ = 11.0008, χ₀ = -0.0137 eV⁻¹, χ = -0.0136 eV⁻¹, U = 0.727 eV
Er (atom 30 and its equivalents): n₀ = 11.0034, χ₀ = -0.0141 eV⁻¹, χ = -0.0139 eV⁻¹, U = 0.704 eV
Er (atom 31 and its equivalents): n₀ = 11.0034, χ₀ = -0.0141 eV⁻¹, χ = -0.0139 eV⁻¹, U = 0.704 eV

Mean energy of the shell's filled levels (eV), polymorph S976, and the U at which r²SCAN+U meets HSE06: U in + (HSE06 − at U in) / (at U in + 1 − at U in)
element  measured from                      HSE06   at U in  at U in + 1  U (eV)
Er       the mean of the filled O p levels  -0.784  -0.78    -1.326       3.26



Occupation-matrix control in r²SCAN+U, polymorph S976, Cr with 0 electrons: 1 of 1 starts converged (the shell has 1 high-spin filling), and the lowest 1 are listed
start           above lowest (eV an ion)  gap (eV)  moments (μB)
↑ none, ↓ none  0.0000                    0.85      O |m| 0.02 to 0.18 Cr |m| 1.93 to 1.93 Er |m| 2.97 to 2.97

Occupation-matrix control in r²SCAN+U, polymorph S976, Er with 11 electrons: 62 of 63 starts converged, and the lowest 28 end within 1 meV an ion of each other.

above lowest (eV an ion)  gap (eV)  moments (μB)
0.0000                    0.85      O |m| 0.03 to 0.18 Cr |m| 1.93 to 1.93 Er |m| 2.96 to 2.97

U-ramping in r²SCAN+U, polymorph S976
share of U  E (eV)        gap (eV)
0           -95777.13928  0.693
0.1         -95775.51143  0.809
0.2         -95773.90406  0.904
0.4         -95770.74377  1.021
0.6         -95767.6524   1.064
0.8         -95764.62953  1.034
1           -95761.68373  0.861

The routes to the ground state at that U, polymorph S976. Each is named for its start, which the run is free to leave. The fillings tried have the nominal charge's count of electrons, or one within an electron of it. Where none of them beat the state that the search began with, an element's lowest filling is that state's
route                          E (eV)        gap (eV)  moments (μB)
lowest of all                  -95761.69609  0.853     O |m| 0.03 to 0.18 Cr +1.93,+1.93,+1.93,+1.93 Er +2.96,+2.96,+2.97,+2.97
each element's lowest filling  -95761.69608  0.85      O |m| 0.03 to 0.18 Cr +1.93,+1.93,+1.93,+1.93 Er +2.96,+2.96,+2.97,+2.97
Our code's search              -95761.09304  0.856     O |m| 0.03 to 0.18 Cr +1.93,+1.93,+1.93,+1.93 Er +2.96,+2.96,+2.97,+2.97
U-ramping                      -95761.68373  0.861     O |m| 0.03 to 0.18 Cr +1.93,+1.93,+1.93,+1.93 Er +2.96,+2.96,+2.97,+2.97

Unlike fillings after relaxation of the cell and atoms in r²SCAN+U+D4, polymorph S976. The spin orders are calculated on filling 1
state      atoms  volume (Å³ an atom)  space group  E (eV)        gap (eV)  moments (μB)
filling 1  32     11.316               Pmn2_1       -95765.21196  0.298     O |m| 0.04 to 0.30 Cr +2.15,+2.15,+2.15,+2.15 Er +2.96,+2.96,+2.97,+2.97
filling 2  32     11.32                Pmn2_1       -95765.19677  0.31      O |m| 0.04 to 0.30 Cr +2.15,+2.15,+2.15,+2.15 Er +2.96,+2.96,+2.97,+2.97

The primitive cell to which the supercells and wavevectors below refer, and its spins, polymorph S976
a =   0.0000  -0.0002  -5.2684  (Å; length 5.268)
b =  -0.0001  -5.5753  -0.0002  (Å; length 5.575)
c = -12.3277  -0.0002   0.0001  (Å; length 12.328)
element  fractional position   moment (μB)
Cr       0.4625 0.9484 0.6569  +2.15
Cr       0.9625 0.0509 0.8430  +2.15
Cr       0.9623 0.0510 0.1568  +2.15
Cr       0.4624 0.9484 0.3429  +2.15
Er       0.4894 0.9970 0.9998  +2.96
Er       0.9895 0.0024 0.4999  +2.96
Er       0.9494 0.4925 0.9999  +2.97
Er       0.4494 0.5069 0.4999  +2.97

Collinear spin orders in r²SCAN+U, polymorph S976, with the occupation matrices held (which in tests changed such energies by up to about a third): the lowest 14 of 52, each against parallel spins in its own supercell (rows of the matrix on the primitive cell)
supercell    spins             above parallel (meV a primitive cell)  gap (eV)
100/010/001  uuuudduu          8.914                                  0.27
100/020/001  uuuudduduuuuuudu  10.215                                 0.27
100/010/001  uuuuuudd          11.545                                 0.27
100/010/001  uuuuuddd          16.054                                 0.27
100/010/001  uuuudddd          20.605                                 0.26
100/020/001  duudduududduudud  42.113                                 0.33
100/020/001  udduudddduudduud  43.494                                 0.32
100/020/001  duududduudduduud  47.676                                 0.34
100/020/001  udduudduduududud  49.175                                 0.32
100/020/001  duududududdududu  53.546                                 0.32
100/010/001  uudduuuu          58.844                                 0.45
100/010/001  uuddudud          58.859                                 0.46
100/010/001  uudduudd          59.199                                 0.45
101/011/002  uudduuuduudddddu  60.290                                 0.46

The order that is called the lowest from here on, polymorph S976
uuuuuuuu in 100/010/001

Heisenberg fit, E = −Σ J s·s′ over pairs of unit spins within 7.0 Å, polymorph S976: 52 orders, rms energy 182.581 meV, rms miss of an order that is left out 2.926 meV
pair   distance (Å)  pairs a cell  J (meV)         error (meV)
Cr–Cr  3.54–3.54     4             24.864          0.090
Cr–Cr  3.87–3.87     2             4.465           0.165
Cr–Cr  5.27–5.27     4             4.505           0.088
Cr–Cr  5.58–5.58     4             2.583           0.075
Cr–Cr  6.10–6.10     4             0.856           0.084
Cr–Cr  6.54–6.54     4             1.546           0.086
Cr–Cr  6.73–6.79     12            0.730           0.035
Cr–Er  3.13–3.17     8             0.208           0.067
Cr–Er  3.40–3.40     4             0.640           0.103
Cr–Er  3.67–3.67     4             1.352           0.095
Cr–Er  4.24–4.24     4             0.292           0.105
Cr–Er  5.56–5.63     8             -0.027          0.051
Cr–Er  5.80–5.87     8             0.073           0.051
Cr–Er  6.07–6.15     8             0.045           0.086
Cr–Er  6.19–6.27     8             0.033           0.084
Cr–Er  6.36–6.36     4             not determined
Cr–Er  6.47–6.48     4             not determined
Cr–Er  6.65–6.67     8             not determined
Cr–Er  6.78–6.87     12            0.009           0.052
Er–Er  3.67–3.71     4             -0.022          0.094
Er–Er  3.97–4.00     4             0.017           0.091
Er–Er  5.27–5.27     4             not determined
Er–Er  5.58–5.58     4             not determined
Er–Er  6.70–6.79     16            not determined

Our DFT code, HSE06, polymorph S976, the lowest order, run in supercell 100/010/001
Crystal: 32 atoms, lattice volume = 362.105 Å³
Magnetization: 20.0000 μB (168.0000 up, 148.0000 down)
Absolute magnetization: 21.9995 μB (∫|ρ↑−ρ↓|, with the PAW one-centre terms)
E sigma→0 (E₀):  -95630.018370 eV

Our DFT code, HSE06, polymorph S976, a rival (uuuudduu in 100/010/001), run in supercell 100/010/001
Crystal: 32 atoms, lattice volume = 362.105 Å³
Magnetization: 8.0000 μB (162.0000 up, 154.0000 down)
Absolute magnetization: 21.9876 μB (∫|ρ↑−ρ↓|, with the PAW one-centre terms)
E sigma→0 (E₀):  -95630.017247 eV

That rival above the lowest order, polymorph S976. It is the closest among the orders that fit one supercell with the lowest, kept their moments before the hybrid and differ from it in the fitted pairs' alignments. The hybrid's difference is rounded to a hundredth of a meV
functional  meV a primitive cell
r²SCAN+U    8.914
HSE06       1.120

Classical Monte Carlo on the fitted couplings, without anisotropy, polymorph S976. Those that aren't determined keep the damped fit's own values. The order parameter m is the root of the spins' share in their strongest wavevector, and the other columns are the largest cell's. χ is from the net moment's mean square with nothing subtracted, so in a cell with a net moment it grows with the cell
T (K)  m, 256 spins  m, 1536 spins  m, 3200 spins  C (k_B a spin)  χ (μB/T a spin)  net moment / saturation  wavevector
56     0.658         0.644          0.641          0.61            18.7             0.473                    0 0 0
74.4   0.632         0.610          0.606          0.68            11.5             0.427                    0 0 0
92     0.600         0.578          0.574          0.65            7.88             0.393                    0 0 0
122    0.552         0.519          0.511          0.50            4.44             0.340                    0 0 0
151    0.488         0.443          0.434          0.77            2.47             0.282                    0 0 0
200    0.354         0.202          0.146          0.59            0.133            0.071                    0 0.1 0
266    0.305         0.143          0.104          0.24            0.0174           0.029                    0 0.1 0
329    0.298         0.136          0.096          0.16            0.00952          0.024                    0 0.1 0

Peaks in that Monte Carlo, polymorph S976
spins  peak of m's variance (K)  maximum of smoothed C (K)  its height (k_B a spin)
256    178.3                     2 (the coldest run)        1.09
1536   186.1                     8.29                       1.05
3200   185.6                     5                          1.08
peak of m's variance for 8 sets of couplings drawn from the fit's errors, each cooled through half as many temperatures, 256 spins (K): 174.71, 172.45, 172.33, 177.13, 173.91, 171.77, 174.28, 175.84
their standard deviation (K): 1.85
m at the lowest temperature (2 K), from the smallest cell to the largest: 0.968, 0.967, 0.967
the largest cell's strongest wavevector at the 55 temperatures below the peak: 0 0 0 at 55
its highest m there: 0.967

The lowest order after its own relaxation in r²SCAN+U+D4, polymorph S976
state         atoms  volume (Å³ an atom)  space group  E (eV)        gap (eV)  moments (μB)
lowest order  32     11.316               Pmn2_1       -95765.21197  0.298     O |m| 0.04 to 0.30 Cr +2.15,+2.15,+2.15,+2.15 Er +2.96,+2.96,+2.97,+2.97



Our DFT code, the run with spin–orbit coupling, polymorph S976. Fully relativistic potentials give this energy a zero of its own.
r²SCAN+U gives a shell that isn't half full too little orbital moment, in an f shell by several times, so its orbital and total moments here are unreliable
Magnetization: |M| = 8.0006 μB,  M = (+8.0006, -0.0000, -0.0000) μB
E sigma→0 (E₀):  -95630.898247 eV
--- Hubbard shell moments (per corrected site; Tr N in electrons; μ in μ_B) ---
  shell 0 (Cr): Tr N=4.1313  μ_S=(+2.6546, -0.0005, +0.0001)  μ_L=(-0.0282, +0.0013, -0.0060)  μ=(+2.6265, +0.0008, -0.0059)
  shell 1 (Cr): Tr N=4.1314  μ_S=(+2.6522, -0.0005, -0.0002)  μ_L=(-0.0281, +0.0013, +0.0060)  μ=(+2.6241, +0.0008, +0.0059)
  shell 2 (Cr): Tr N=4.1318  μ_S=(+2.6561, +0.0005, +0.0001)  μ_L=(-0.0282, -0.0013, -0.0060)  μ=(+2.6279, -0.0008, -0.0059)
  shell 3 (Cr): Tr N=4.1318  μ_S=(+2.6563, +0.0005, -0.0002)  μ_L=(-0.0282, -0.0013, +0.0060)  μ=(+2.6281, -0.0008, +0.0059)
  shell 4 (Er): Tr N=10.9996  μ_S=(+2.8990, -0.0000, -0.0000)  μ_L=(+0.9762, -0.0000, -0.0003)  μ=(+3.8753, -0.0000, -0.0003)
  (the other shells' lines are left out)

Our DFT code, high-frequency dielectric response in HSE06, polymorph S976
The run left the spins that it started with, so it sets no share of exact exchange, and the final method is HSE06+D4.

On the structure relaxed in HSE06+D4, polymorph S976 (32 atoms, Pmn2_1, 11.02 Å³ an atom). The gaps are between the points of a coarse k-mesh, and so are upper limits
method and order        E (eV)        gap (eV)  net moment (μB)  moments (μB)
HSE06+D4, lowest order  -95638.30509  2.486     20.0             Cr +1.65,+1.65,+1.65,+1.65 Er +2.96,+2.96,+2.97,+2.97

The lowest order's own cell after that relaxation, and its moments over 0.3 μB, polymorph S976
a =   0.0000  -0.0000  -5.2146  (Å; length 5.215)
b =   0.0001  -5.5330  -0.0000  (Å; length 5.533)
c = -12.2226   0.0002   0.0000  (Å; length 12.223)
element  fractional position   moment (μB)
Cr       0.4601 0.9499 0.6570  +1.65
Cr       0.9601 0.0495 0.8428  +1.65
Cr       0.9601 0.0495 0.1570  +1.65
Cr       0.4602 0.9499 0.3428  +1.65
Er       0.4888 0.0014 0.9999  +2.96
Er       0.9888 0.9979 0.4999  +2.96
Er       0.9512 0.4919 0.9999  +2.97
Er       0.4512 0.5074 0.4999  +2.97

### Limits

An order is the lowest only among the collinear ones that were tried, and on the one state of the open shells that they started from. Any temperature is for classical spins with fitted couplings. For an open f shell that isn't half filled, those leave out the shell's large anisotropy, and the temperature is no prediction.

## Thermal expansion and heat capacity of polymorph S976

The phonons here are calculated in the learned interatomic potential that was used for the structure search.

A harmonic crystal doesn't expand. A real one does because its frequencies change with strain, so that straining it can lower the phonons' free energy at the cost of some elastic energy. Two routes are taken. The first expands to first order about the static structure, which gives every direction. The second finds the least of the free energy over several volumes, which also gives the bulk modulus against temperature, but it keeps the static shape of the cell at each volume. Neither includes the change of frequency that the phonons' own amplitudes bring.

### Polymorph S976

The structure (Pmn2_1, 32 atoms) was taken from DFT and relaxed again in the learned potential, since phonons need a structure at rest in the forces that are used. Its volume went from 11.080 to 11.106 Å³ per atom, a change of 0.2%, and the furthest that an atom moved within the cell was 0.018 Å. The conventional cell is then a = 12.233, b = 5.542 and c = 5.242 Å, with α = 90.0°, β = 90.0° and γ = 90.0°.

The force constants come from moving each of the 32 atoms of the primitive cell by ±0.02 Å along three axes, in a supercell of 3424 atoms whose shortest repeat is 35.8 Å. On a mesh of 10×10×4 wave vectors, which avoids Γ, the frequencies reach 22.32 THz and average 10.81 THz. The lowest is 0.53 THz, so none is imaginary.

The mesh's modes are spread as follows, per atom of the crystal. Each mode is divided among the elements by their shares of its kinetic energy.

| Frequency (THz) | All | O | Cr | In | Er |
| --- | --- | --- | --- | --- | --- |
| 0.00 to 0.74 | 0.0013 | 0.0002 | 0.0002 | 0.0003 | 0.0005 |
| 0.74 to 1.49 | 0.0087 | 0.0015 | 0.0010 | 0.0025 | 0.0038 |
| 1.49 to 2.23 | 0.0531 | 0.0066 | 0.0038 | 0.0148 | 0.0280 |
| 2.23 to 2.98 | 0.1000 | 0.0095 | 0.0044 | 0.0287 | 0.0574 |
| 2.98 to 3.72 | 0.1881 | 0.0126 | 0.0099 | 0.0552 | 0.1105 |
| 3.72 to 4.46 | 0.1594 | 0.0110 | 0.0116 | 0.0769 | 0.0598 |
| 4.46 to 5.21 | 0.1112 | 0.0084 | 0.0090 | 0.0560 | 0.0379 |
| 5.21 to 5.95 | 0.0775 | 0.0101 | 0.0118 | 0.0417 | 0.0139 |
| 5.95 to 6.70 | 0.1350 | 0.0298 | 0.0398 | 0.0399 | 0.0255 |
| 6.70 to 7.44 | 0.1038 | 0.0499 | 0.0313 | 0.0123 | 0.0103 |
| 7.44 to 8.18 | 0.1114 | 0.0561 | 0.0395 | 0.0095 | 0.0063 |
| 8.18 to 8.93 | 0.0898 | 0.0475 | 0.0309 | 0.0065 | 0.0050 |
| 8.93 to 9.67 | 0.1422 | 0.1050 | 0.0301 | 0.0039 | 0.0033 |
| 9.67 to 10.42 | 0.1522 | 0.1252 | 0.0213 | 0.0034 | 0.0024 |
| 10.42 to 11.16 | 0.1616 | 0.1282 | 0.0288 | 0.0025 | 0.0021 |
| 11.16 to 11.90 | 0.1497 | 0.1213 | 0.0246 | 0.0024 | 0.0014 |
| 11.90 to 12.65 | 0.1156 | 0.1054 | 0.0074 | 0.0020 | 0.0009 |
| 12.65 to 13.39 | 0.1438 | 0.1319 | 0.0088 | 0.0019 | 0.0011 |
| 13.39 to 14.14 | 0.1200 | 0.1103 | 0.0077 | 0.0009 | 0.0011 |
| 14.14 to 14.88 | 0.1223 | 0.1133 | 0.0067 | 0.0015 | 0.0010 |
| 14.88 to 15.62 | 0.1045 | 0.0945 | 0.0078 | 0.0018 | 0.0005 |
| 15.62 to 16.37 | 0.0944 | 0.0825 | 0.0100 | 0.0014 | 0.0004 |
| 16.37 to 17.11 | 0.1191 | 0.1110 | 0.0052 | 0.0024 | 0.0005 |
| 17.11 to 17.86 | 0.0827 | 0.0768 | 0.0039 | 0.0016 | 0.0004 |
| 17.86 to 18.60 | 0.0595 | 0.0551 | 0.0028 | 0.0014 | 0.0002 |
| 18.60 to 19.34 | 0.0769 | 0.0721 | 0.0031 | 0.0014 | 0.0003 |
| 19.34 to 20.09 | 0.0856 | 0.0810 | 0.0030 | 0.0012 | 0.0004 |
| 20.09 to 20.83 | 0.0381 | 0.0359 | 0.0019 | 0.0003 | 0.0001 |
| 20.83 to 21.58 | 0.0613 | 0.0556 | 0.0050 | 0.0005 | 0.0002 |
| 21.58 to 22.32 | 0.0313 | 0.0268 | 0.0041 | 0.0002 | 0.0002 |

#### Heat capacity and entropy

With x = hν/kT, a mode adds k·x²eˣ/(eˣ − 1)² to the heat capacity, k[x/(eˣ − 1) − ln(1 − e⁻ˣ)] to the entropy, and hν/2 + kT ln(1 − e⁻ˣ) to the free energy. These are averaged over the mesh, and given per atom. The mean square frequency is 145.71 THz², which corresponds to a Debye temperature of (h/k)·√(5⟨ν²⟩/3) = 748 K.

| T (K) | Free energy (meV) | Energy (meV) | Entropy (k) | Cv (k) | Cv (J/(g K)) |
| --- | --- | --- | --- | --- | --- |
| 0 | 67.04 | 67.04 | 0.0000 | 0.0000 | 0.0000 |
| 30 | 67.02 | 67.10 | 0.0321 | 0.0999 | 0.0160 |
| 40 | 66.97 | 67.23 | 0.0737 | 0.1971 | 0.0317 |
| 50 | 66.89 | 67.44 | 0.1291 | 0.3041 | 0.0488 |
| 75 | 66.43 | 68.39 | 0.3044 | 0.5802 | 0.0932 |
| 100 | 65.55 | 69.94 | 0.5095 | 0.8586 | 0.1379 |
| 125 | 64.22 | 72.09 | 0.7303 | 1.1281 | 0.1812 |
| 150 | 62.40 | 74.79 | 0.9584 | 1.3763 | 0.2211 |
| 200 | 57.29 | 81.65 | 1.4133 | 1.7860 | 0.2869 |
| 250 | 50.26 | 90.02 | 1.8457 | 2.0837 | 0.3347 |
| 300 | 41.43 | 99.48 | 2.2453 | 2.2951 | 0.3687 |
| 350 | 30.96 | 109.71 | 2.6111 | 2.4462 | 0.3930 |
| 400 | 18.97 | 120.50 | 2.9453 | 2.5560 | 0.4106 |
| 450 | 5.62 | 131.69 | 3.2513 | 2.6375 | 0.4237 |
| 500 | −9.01 | 143.20 | 3.5325 | 2.6992 | 0.4336 |
| 600 | −41.66 | 166.85 | 4.0328 | 2.7843 | 0.4473 |
| 700 | −78.32 | 191.10 | 4.4664 | 2.8383 | 0.4559 |
| 800 | −118.49 | 215.72 | 4.8479 | 2.8746 | 0.4618 |
| 900 | −161.75 | 240.61 | 5.1880 | 2.9000 | 0.4659 |
| 1000 | −207.80 | 265.68 | 5.4946 | 2.9185 | 0.4688 |

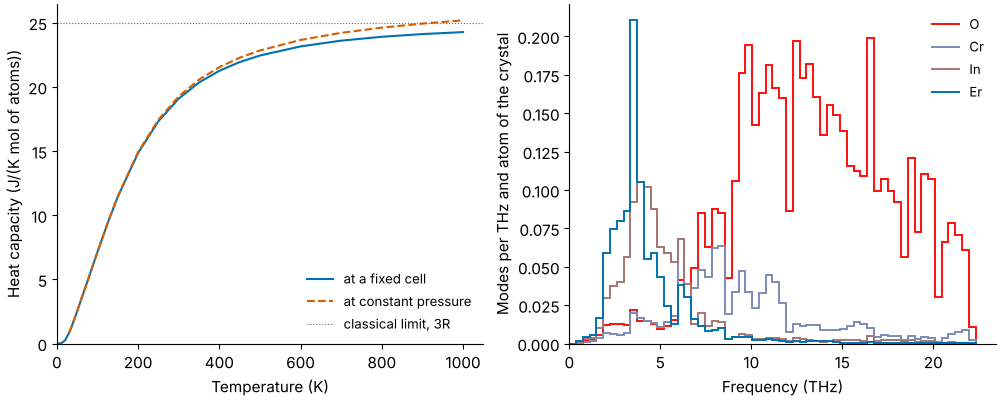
The lattice's heat capacity in S976 (left), and the density of the phonons from which it comes, divided among the elements by their shares of each mode's kinetic energy (right).

#### Stiffness

The cell was strained by ±0.6% in each of the six Voigt directions, with shears as engineering strains, and its atoms were relaxed each time. x, y and z are the Cartesian axes in which the conventional cell's unit vectors are a = (1.000, 0.000, 0.000), b = (0.000, −1.000, 0.000), c = (0.000, 0.000, −1.000). Stresses are in GPa, and positive in tension.

| Strain | xx | yy | zz | yz | xz | xy | Energy (meV/atom) | Largest shift (Å) |
| --- | --- | --- | --- | --- | --- | --- | --- | --- |
| +xx | 1.621 | 0.719 | 0.888 | 0.000 | 0.000 | 0.000 | 0.343 | 0.009 |
| −xx | −1.716 | −0.745 | −0.918 | 0.000 | 0.000 | 0.000 | 0.356 | 0.009 |
| +yy | 0.722 | 1.696 | 0.843 | 0.000 | 0.000 | 0.000 | 0.357 | 0.010 |
| −yy | −0.742 | −1.739 | −0.893 | 0.000 | 0.000 | 0.000 | 0.363 | 0.010 |
| +zz | 0.886 | 0.847 | 1.946 | 0.000 | 0.000 | 0.000 | 0.408 | 0.007 |
| −zz | −0.921 | −0.890 | −1.978 | 0.000 | 0.000 | 0.000 | 0.413 | 0.008 |
| +yz | −0.001 | −0.011 | −0.010 | 0.507 | 0.000 | 0.000 | 0.108 | 0.006 |
| −yz | −0.001 | −0.011 | −0.010 | −0.507 | 0.000 | 0.000 | 0.108 | 0.006 |
| +xz | −0.007 | −0.002 | −0.006 | 0.000 | 0.575 | 0.000 | 0.122 | 0.006 |
| −xz | −0.006 | −0.002 | −0.006 | 0.000 | −0.575 | 0.000 | 0.122 | 0.006 |
| +xy | −0.002 | −0.003 | −0.002 | 0.000 | 0.000 | 0.605 | 0.128 | 0.006 |
| −xy | −0.002 | −0.003 | −0.002 | 0.000 | 0.000 | −0.605 | 0.128 | 0.006 |

Each column of the stiffness is the difference between two such stresses over 0.012. So C₁₁ = (1.621 − (−1.716))/0.012 = 278.1 GPa. Making the matrix symmetric and giving it the relaxed structure's symmetry changes no entry by more than 0.1 GPa.

| C (GPa) | xx | yy | zz | yz | xz | xy |
| --- | --- | --- | --- | --- | --- | --- |
| xx | 278.1 | 122.0 | 150.6 | 0.0 | 0.0 | 0.0 |
| yy | 122.0 | 286.2 | 144.7 | 0.0 | 0.0 | 0.0 |
| zz | 150.6 | 144.7 | 327.0 | 0.0 | 0.0 | 0.0 |
| yz | 0.0 | 0.0 | 0.0 | 84.5 | 0.0 | 0.0 |
| xz | 0.0 | 0.0 | 0.0 | 0.0 | 95.9 | 0.0 |
| xy | 0.0 | 0.0 | 0.0 | 0.0 | 0.0 | 100.8 |

Its least eigenvalue is 84.5 GPa, so it resists every strain. Its inverse is the compliance S, and one over the sum of S's upper left nine entries is the static bulk modulus under even pressure, 189.4 GPa.

#### Grüneisen parameters

The force constants were calculated again in each of the twelve strained cells. A mode with eigenvector e and angular frequency ω then has γᵢ = −⟨e|∂D/∂εᵢ|e⟩/(2ω²) = −∂ln ω/∂εᵢ, where D is the dynamical matrix, and its volume parameter is the mean of γ along x, y and z. The optical modes at Γ are these. Each tensor is given the relaxed structure's symmetry, since a supercell can have less. Modes within 0.005 THz share their mean. No separate long-range electric term is added to the phonons, so the splitting of longitudinal from transverse optical modes is missing at Γ and rough near it.

| Mode | THz | Mostly | γ xx | γ yy | γ zz | γ volume |
| --- | --- | --- | --- | --- | --- | --- |
| 4 | 2.19 | Er 53% | 0.17 | 1.24 | 0.35 | 0.59 |
| 5 | 2.48 | Er 69% | 1.06 | 0.31 | 1.80 | 1.06 |
| 6 | 2.65 | Er 56% | 6.35 | 1.03 | 2.00 | 3.13 |
| 7 | 3.32 | In 71% | 0.78 | 1.72 | 1.04 | 1.18 |
| 8 | 3.52 | In 57% | 2.01 | 0.96 | 1.62 | 1.53 |
| 9 | 3.63 | Er 65% | 0.11 | 1.82 | 2.55 | 1.49 |
| 10 | 3.73 | Er 87% | 3.11 | 1.35 | 2.12 | 2.19 |
| 11 | 3.74 | Er 57% | 0.79 | 2.25 | 1.48 | 1.51 |
| 12 | 3.76 | In 90% | −0.23 | 2.68 | 1.68 | 1.38 |
| 13 | 3.80 | Er 62% | 0.17 | 2.16 | 1.42 | 1.25 |
| 14 | 4.23 | Er 87% | 0.34 | 1.09 | 1.60 | 1.01 |
| 15 | 4.24 | Er 86% | 2.23 | 1.44 | 1.78 | 1.82 |
| 16 | 4.69 | In 60% | 0.37 | 1.19 | 1.86 | 1.14 |
| 17 | 4.78 | In 45% | 1.02 | 1.31 | 1.19 | 1.17 |
| 18 | 4.86 | Er 57% | 1.25 | 0.18 | 1.53 | 0.99 |
| 19 | 4.99 | In 81% | 1.12 | 0.41 | 0.70 | 0.74 |
| 20 | 5.08 | In 63% | 1.33 | 1.20 | 1.40 | 1.31 |
| 21 | 5.10 | Er 57% | 1.41 | 1.25 | 1.16 | 1.27 |
| 22 | 5.11 | In 55% | 1.41 | 1.25 | 1.16 | 1.27 |
| 23 | 5.74 | In 68% | 0.90 | 0.73 | 0.85 | 0.82 |
| 24 | 5.74 | In 53% | 2.19 | 0.85 | 1.21 | 1.42 |
| 25 | 6.00 | Cr 56% | 2.31 | 2.34 | 3.36 | 2.67 |
| 26 | 6.06 | Er 47% | 3.29 | 1.65 | 1.53 | 2.16 |
| 27 | 6.59 | O 35% | 1.83 | 1.75 | 2.78 | 2.12 |
| 28 | 6.65 | O 38% | 2.07 | 1.56 | 2.07 | 1.90 |
| 29 | 6.87 | O 60% | 2.67 | 3.07 | 2.17 | 2.63 |
| 30 | 7.16 | Cr 44% | 2.94 | 1.15 | 3.67 | 2.59 |
| 31 | 7.26 | O 54% | 2.61 | 2.81 | 1.63 | 2.35 |
| 32 | 7.82 | O 67% | 1.22 | 1.16 | 2.95 | 1.78 |
| 33 | 7.89 | O 43% | 1.96 | 1.43 | 1.67 | 1.69 |
| 34 | 8.23 | O 66% | 1.47 | 1.12 | 0.77 | 1.12 |
| 35 | 8.53 | O 48% | 0.91 | 1.38 | 2.39 | 1.56 |
| 36 | 8.60 | O 77% | 1.06 | 2.08 | 1.68 | 1.61 |
| 37 | 8.67 | Cr 57% | 2.53 | 0.94 | 1.71 | 1.73 |
| 38 | 8.77 | O 82% | 1.36 | 1.51 | 1.27 | 1.38 |
| 39 | 9.19 | O 80% | 3.69 | 1.44 | 1.86 | 2.33 |
| 40 | 9.32 | O 88% | 0.64 | 0.61 | 0.86 | 0.70 |
| 41 | 9.77 | O 51% | 0.94 | 1.64 | 1.80 | 1.46 |
| 42 | 9.89 | O 88% | 0.69 | 1.43 | 2.08 | 1.40 |
| 43 | 10.03 | O 81% | 1.00 | 1.35 | 1.18 | 1.17 |
| 44 | 10.24 | O 99% | 0.70 | 1.81 | 0.48 | 1.00 |
| 45 | 10.39 | O 90% | 1.22 | 1.22 | 1.34 | 1.26 |
| 46 | 10.56 | O 80% | 1.12 | 1.79 | 1.43 | 1.45 |
| 47 | 10.57 | O 74% | 1.69 | 2.20 | 1.19 | 1.69 |
| 48 | 10.72 | O 93% | 1.27 | 1.09 | 1.09 | 1.15 |
| 49 | 10.77 | O 82% | 1.33 | 1.59 | 1.23 | 1.38 |
| 50 | 10.79 | O 50% | 1.35 | 1.11 | 1.99 | 1.48 |
| 51 | 10.88 | O 90% | 1.87 | 0.82 | 1.49 | 1.39 |
| 52 | 11.05 | O 51% | 0.84 | 0.65 | 1.41 | 0.97 |
| 53 | 11.19 | O 92% | 1.45 | 1.63 | 1.27 | 1.45 |
| 54 | 11.31 | O 66% | 1.88 | 1.19 | 1.45 | 1.51 |
| 55 | 11.75 | O 70% | 1.84 | 1.67 | 1.25 | 1.59 |
| 56 | 11.77 | O 87% | 1.14 | 1.74 | 1.63 | 1.51 |
| 57 | 11.82 | O 80% | 0.56 | 0.57 | 0.64 | 0.59 |
| 58 | 12.58 | O 95% | 1.11 | 1.82 | 1.53 | 1.48 |
| 59 | 12.70 | O 83% | 2.53 | 0.65 | 1.52 | 1.57 |
| 60 | 12.83 | O 81% | 0.81 | 1.65 | 1.39 | 1.28 |
| 61 | 12.94 | O 97% | 0.81 | 1.04 | 1.18 | 1.01 |
| 62 | 13.00 | O 97% | 1.62 | 2.22 | 1.63 | 1.82 |
| 63 | 13.04 | O 88% | 1.34 | 1.36 | 1.25 | 1.32 |
| 64 | 13.16 | O 91% | 2.12 | 1.43 | 0.83 | 1.46 |
| 65 | 13.42 | O 95% | 1.12 | 1.42 | 1.15 | 1.23 |
| 66 | 13.57 | O 84% | 0.54 | 1.07 | 1.61 | 1.07 |
| 67 | 13.81 | O 95% | 0.77 | 1.38 | 1.35 | 1.17 |
| 68 | 13.92 | O 92% | 3.28 | 1.39 | 1.32 | 2.00 |
| 69 | 14.17 | O 93% | 0.63 | 1.51 | 1.75 | 1.30 |
| 70 | 14.48 | O 91% | 0.92 | 0.93 | 1.06 | 0.97 |
| 71 | 14.52 | O 94% | 1.18 | 1.23 | 1.54 | 1.32 |
| 72 | 14.53 | O 94% | 2.04 | 0.66 | 2.26 | 1.65 |
| 73 | 14.64 | O 93% | 1.20 | 1.57 | 1.53 | 1.43 |
| 74 | 14.86 | O 90% | 2.30 | 1.54 | 1.84 | 1.89 |
| 75 | 15.09 | O 87% | 1.45 | 0.83 | 1.89 | 1.39 |
| 76 | 15.48 | O 92% | 0.98 | 1.78 | 1.92 | 1.56 |
| 77 | 15.51 | O 93% | 3.57 | 0.62 | 1.07 | 1.75 |
| 78 | 16.17 | O 90% | 1.42 | 1.74 | 1.82 | 1.66 |
| 79 | 16.67 | O 85% | 1.05 | 2.01 | 1.60 | 1.56 |
| 80 | 16.71 | O 97% | 1.11 | 0.96 | 1.57 | 1.21 |
| 81 | 16.89 | O 92% | 1.95 | 1.45 | 1.33 | 1.58 |
| 82 | 17.11 | O 96% | 0.94 | 0.71 | 1.49 | 1.04 |
| 83 | 17.53 | O 85% | 1.72 | 1.07 | 1.10 | 1.30 |
| 84 | 17.55 | O 95% | 1.19 | 0.99 | 1.30 | 1.16 |
| 85 | 17.74 | O 97% | 2.13 | 0.78 | 1.04 | 1.32 |
| 86 | 17.86 | O 91% | 1.01 | 1.15 | 1.27 | 1.14 |
| 87 | 18.15 | O 87% | 0.96 | 1.20 | 1.09 | 1.08 |
| 88 | 18.45 | O 86% | 1.51 | 0.79 | 1.19 | 1.16 |
| 89 | 18.67 | O 95% | 1.62 | 1.43 | 1.55 | 1.53 |
| 90 | 18.68 | O 93% | 1.62 | 1.43 | 1.55 | 1.53 |
| 91 | 18.84 | O 94% | 1.22 | 1.70 | 1.54 | 1.49 |
| 92 | 19.19 | O 94% | 1.08 | 1.64 | 1.61 | 1.44 |
| 93 | 20.44 | O 98% | 1.15 | 1.72 | 1.35 | 1.41 |
| 94 | 21.00 | O 96% | 0.90 | 1.66 | 1.12 | 1.23 |
| 95 | 21.10 | O 96% | 1.00 | 1.38 | 1.34 | 1.24 |
| 96 | 21.42 | O 94% | 0.84 | 1.39 | 1.11 | 1.12 |

Over the whole mesh, with the branches numbered by frequency at each wave vector:

| Branch | Range (THz) | Mean γ | Its standard deviation | Heat capacity at 300 K (k) | Mostly |
| --- | --- | --- | --- | --- | --- |
| 1 | 0.53 to 2.35 | 1.90 | 0.80 | 0.992 | Er 54% |
| 2 | 0.55 to 2.43 | 1.63 | 0.59 | 0.991 | Er 55% |
| 3 | 1.05 to 2.75 | 1.29 | 0.94 | 0.989 | Er 53% |
| 4 | 1.76 to 2.85 | 0.72 | 0.50 | 0.986 | Er 55% |
| 5 | 1.98 to 3.08 | 1.03 | 0.42 | 0.983 | Er 54% |
| 6 | 2.59 to 3.18 | 1.15 | 0.51 | 0.981 | Er 58% |
| 7 | 3.09 to 3.53 | 1.40 | 0.24 | 0.977 | Er 48% |
| 8 | 3.22 to 3.59 | 1.33 | 0.27 | 0.976 | Er 57% |
| 9 | 3.32 to 3.65 | 1.41 | 0.20 | 0.974 | Er 64% |
| 10 | 3.43 to 3.69 | 1.42 | 0.19 | 0.973 | Er 66% |
| 11 | 3.59 to 3.80 | 1.38 | 0.25 | 0.972 | Er 62% |
| 12 | 3.64 to 3.85 | 1.32 | 0.22 | 0.971 | Er 59% |
| 13 | 3.74 to 4.12 | 1.42 | 0.23 | 0.968 | Er 44% |
| 14 | 3.78 to 4.20 | 1.48 | 0.20 | 0.967 | In 50% |
| 15 | 3.99 to 4.37 | 1.36 | 0.19 | 0.964 | In 57% |
| 16 | 4.08 to 4.63 | 1.29 | 0.32 | 0.962 | In 58% |
| 17 | 4.09 to 4.80 | 1.22 | 0.20 | 0.958 | In 53% |
| 18 | 4.23 to 4.99 | 1.24 | 0.16 | 0.955 | In 46% |
| 19 | 4.68 to 5.17 | 1.18 | 0.15 | 0.951 | In 49% |
| 20 | 4.77 to 5.31 | 1.20 | 0.16 | 0.948 | In 51% |
| 21 | 5.14 to 5.91 | 1.27 | 0.18 | 0.939 | In 54% |
| 22 | 5.24 to 6.02 | 1.43 | 0.27 | 0.934 | In 58% |
| 23 | 5.71 to 6.34 | 1.76 | 0.22 | 0.926 | Cr 33% |
| 24 | 5.75 to 6.39 | 1.63 | 0.33 | 0.924 | In 36% |
| 25 | 6.01 to 6.64 | 1.82 | 0.39 | 0.920 | In 32% |
| 26 | 6.12 to 6.68 | 1.72 | 0.29 | 0.918 | In 33% |
| 27 | 6.48 to 7.16 | 1.67 | 0.21 | 0.908 | O 38% |
| 28 | 6.54 to 7.30 | 1.63 | 0.22 | 0.905 | O 41% |
| 29 | 6.89 to 7.43 | 1.77 | 0.35 | 0.897 | O 53% |
| 30 | 7.09 to 7.47 | 1.63 | 0.33 | 0.894 | O 52% |
| 31 | 7.35 to 7.87 | 1.65 | 0.31 | 0.884 | O 48% |
| 32 | 7.45 to 8.05 | 1.70 | 0.22 | 0.879 | O 54% |
| 33 | 7.65 to 8.24 | 1.85 | 0.32 | 0.875 | O 49% |
| 34 | 7.75 to 8.43 | 1.65 | 0.24 | 0.870 | O 52% |
| 35 | 8.08 to 8.65 | 1.58 | 0.18 | 0.864 | O 49% |
| 36 | 8.19 to 8.75 | 1.59 | 0.20 | 0.860 | O 45% |
| 37 | 8.65 to 9.24 | 1.34 | 0.16 | 0.844 | O 71% |
| 38 | 8.73 to 9.26 | 1.34 | 0.14 | 0.842 | O 72% |
| 39 | 9.21 to 9.57 | 1.42 | 0.24 | 0.832 | O 77% |
| 40 | 9.31 to 9.58 | 1.24 | 0.14 | 0.829 | O 76% |
| 41 | 9.47 to 9.86 | 1.36 | 0.13 | 0.824 | O 73% |
| 42 | 9.62 to 9.91 | 1.24 | 0.13 | 0.820 | O 80% |
| 43 | 9.77 to 10.16 | 1.18 | 0.12 | 0.816 | O 84% |
| 44 | 9.82 to 10.20 | 1.23 | 0.12 | 0.812 | O 82% |
| 45 | 9.92 to 10.53 | 1.53 | 0.23 | 0.805 | O 84% |
| 46 | 10.14 to 10.56 | 1.56 | 0.19 | 0.802 | O 83% |
| 47 | 10.39 to 10.68 | 1.56 | 0.23 | 0.794 | O 80% |
| 48 | 10.43 to 10.76 | 1.33 | 0.23 | 0.790 | O 82% |
| 49 | 10.71 to 10.92 | 1.43 | 0.16 | 0.784 | O 80% |
| 50 | 10.80 to 10.98 | 1.45 | 0.13 | 0.781 | O 78% |
| 51 | 10.94 to 11.33 | 1.41 | 0.15 | 0.775 | O 79% |
| 52 | 11.05 to 11.36 | 1.33 | 0.12 | 0.771 | O 79% |
| 53 | 11.24 to 11.67 | 1.42 | 0.10 | 0.764 | O 78% |
| 54 | 11.28 to 11.69 | 1.45 | 0.11 | 0.760 | O 76% |
| 55 | 11.63 to 11.97 | 1.43 | 0.22 | 0.751 | O 85% |
| 56 | 11.70 to 12.07 | 1.41 | 0.15 | 0.747 | O 86% |
| 57 | 11.92 to 12.32 | 1.48 | 0.23 | 0.735 | O 90% |
| 58 | 12.19 to 12.60 | 1.60 | 0.18 | 0.729 | O 91% |
| 59 | 12.34 to 12.74 | 1.54 | 0.15 | 0.723 | O 92% |
| 60 | 12.41 to 12.83 | 1.41 | 0.15 | 0.719 | O 91% |
| 61 | 12.49 to 12.93 | 1.46 | 0.18 | 0.715 | O 91% |
| 62 | 12.60 to 13.22 | 1.46 | 0.16 | 0.709 | O 92% |
| 63 | 12.99 to 13.33 | 1.39 | 0.15 | 0.701 | O 92% |
| 64 | 13.16 to 13.38 | 1.31 | 0.08 | 0.696 | O 92% |
| 65 | 13.36 to 13.70 | 1.38 | 0.08 | 0.687 | O 92% |
| 66 | 13.38 to 13.80 | 1.34 | 0.13 | 0.683 | O 91% |
| 67 | 13.69 to 14.03 | 1.23 | 0.11 | 0.675 | O 92% |
| 68 | 13.73 to 14.21 | 1.21 | 0.16 | 0.669 | O 93% |
| 69 | 14.03 to 14.49 | 1.26 | 0.05 | 0.659 | O 93% |
| 70 | 14.25 to 14.53 | 1.26 | 0.11 | 0.655 | O 92% |
| 71 | 14.53 to 15.00 | 1.43 | 0.21 | 0.643 | O 93% |
| 72 | 14.59 to 15.03 | 1.34 | 0.18 | 0.639 | O 92% |
| 73 | 14.67 to 15.51 | 1.46 | 0.16 | 0.630 | O 91% |
| 74 | 14.83 to 15.56 | 1.53 | 0.15 | 0.625 | O 91% |
| 75 | 15.08 to 15.86 | 1.53 | 0.10 | 0.614 | O 88% |
| 76 | 15.29 to 15.91 | 1.54 | 0.08 | 0.609 | O 88% |
| 77 | 15.50 to 16.30 | 1.47 | 0.09 | 0.597 | O 87% |
| 78 | 15.79 to 16.39 | 1.48 | 0.09 | 0.592 | O 88% |
| 79 | 16.31 to 16.60 | 1.44 | 0.05 | 0.580 | O 92% |
| 80 | 16.39 to 16.74 | 1.42 | 0.06 | 0.576 | O 93% |
| 81 | 16.53 to 16.85 | 1.40 | 0.06 | 0.570 | O 94% |
| 82 | 16.56 to 17.13 | 1.34 | 0.08 | 0.564 | O 94% |
| 83 | 16.98 to 17.69 | 1.30 | 0.17 | 0.548 | O 92% |
| 84 | 17.04 to 17.76 | 1.32 | 0.13 | 0.542 | O 93% |
| 85 | 17.64 to 17.98 | 1.30 | 0.12 | 0.530 | O 93% |
| 86 | 17.84 to 18.30 | 1.37 | 0.17 | 0.522 | O 93% |
| 87 | 18.18 to 19.01 | 1.19 | 0.07 | 0.500 | O 94% |
| 88 | 18.39 to 19.03 | 1.25 | 0.10 | 0.496 | O 94% |
| 89 | 18.65 to 19.86 | 1.39 | 0.07 | 0.479 | O 94% |
| 90 | 18.75 to 20.01 | 1.35 | 0.10 | 0.472 | O 94% |
| 91 | 18.95 to 20.13 | 1.39 | 0.08 | 0.463 | O 95% |
| 92 | 19.14 to 20.23 | 1.38 | 0.08 | 0.461 | O 95% |
| 93 | 20.31 to 21.02 | 1.32 | 0.04 | 0.432 | O 93% |
| 94 | 20.59 to 21.12 | 1.25 | 0.03 | 0.424 | O 92% |
| 95 | 21.16 to 21.81 | 1.14 | 0.03 | 0.407 | O 89% |
| 96 | 21.40 to 22.32 | 1.10 | 0.02 | 0.397 | O 87% |

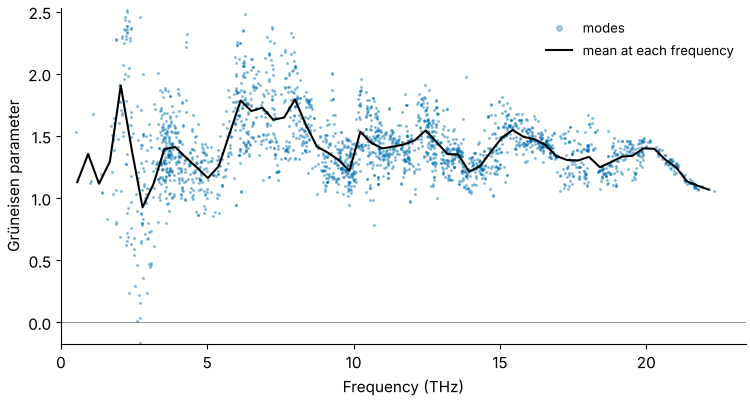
The volume Grüneisen parameters of 2,500 modes of S976 picked at random from the mesh, of which 16 lie outside the plot. A positive one softens as the crystal swells. Modes with a negative one hold 0.3% of the heat capacity at 300 K.

#### Expansion to first order

Warming at a fixed cell builds up a thermal pressure, positive in compression, whose slope with temperature is Σ c·γᵢ/V over the modes, where c is a mode's heat capacity. Letting the cell yield turns that into α = S·Σ c·γ/V. At 300 K, Cv = 2.2951 k per atom and V = 11.106 Å³ per atom, so Cv/V = 2.8532 MPa/K.

| Direction | γ, weighted by heat capacity | Thermal pressure's slope (MPa/K) | α (10⁻⁶/K) |
| --- | --- | --- | --- |
| xx | 1.435 | 4.095 | 8.59 |
| yy | 1.347 | 3.845 | 6.85 |
| zz | 1.463 | 4.175 | 5.78 |
| yz | 0.000 | 0.000 | 0.00 |
| xz | 0.000 | 0.000 | 0.00 |
| xy | 0.000 | 0.000 | 0.00 |

The first three add up to a volume coefficient of 21.2×10⁻⁶/K, and the shears are engineering strains. The tensor's principal values are 5.8, 6.8, 8.6×10⁻⁶/K. Zero-point motion alone swells the static cell by 0.71% in volume. The heat capacity at constant pressure adds T·V·α·C·α, which is 0.0207 k per atom at 300 K.

| T (K) | γ = αBV/Cv | α along a (10⁻⁶/K) | along b | along c | α volume | Volume over the static one (%) | Cp (J/(K mol of atoms)) |
| --- | --- | --- | --- | --- | --- | --- | --- |
| 30 | 1.383 | 0.51 | 0.26 | 0.13 | 0.91 | 0.708 | 0.830 |
| 40 | 1.364 | 0.82 | 0.58 | 0.36 | 1.77 | 0.710 | 1.639 |
| 50 | 1.364 | 1.15 | 0.92 | 0.66 | 2.72 | 0.712 | 2.529 |
| 75 | 1.386 | 2.05 | 1.76 | 1.46 | 5.28 | 0.722 | 4.827 |
| 100 | 1.403 | 3.09 | 2.59 | 2.23 | 7.91 | 0.738 | 7.147 |
| 125 | 1.411 | 4.14 | 3.38 | 2.93 | 10.45 | 0.761 | 9.397 |
| 150 | 1.413 | 5.11 | 4.11 | 3.55 | 12.77 | 0.790 | 11.475 |
| 200 | 1.413 | 6.69 | 5.32 | 4.55 | 16.56 | 0.864 | 14.919 |
| 250 | 1.411 | 7.81 | 6.21 | 5.27 | 19.29 | 0.954 | 17.443 |
| 300 | 1.409 | 8.59 | 6.85 | 5.78 | 21.22 | 1.056 | 19.254 |
| 350 | 1.407 | 9.14 | 7.30 | 6.15 | 22.59 | 1.166 | 20.566 |
| 400 | 1.406 | 9.53 | 7.64 | 6.42 | 23.59 | 1.281 | 21.535 |
| 450 | 1.405 | 9.82 | 7.89 | 6.62 | 24.32 | 1.401 | 22.268 |
| 500 | 1.404 | 10.03 | 8.08 | 6.77 | 24.88 | 1.524 | 22.836 |
| 600 | 1.403 | 10.33 | 8.34 | 6.98 | 25.64 | 1.777 | 23.652 |
| 700 | 1.403 | 10.52 | 8.50 | 7.11 | 26.13 | 2.036 | 24.207 |
| 800 | 1.402 | 10.64 | 8.62 | 7.20 | 26.46 | 2.299 | 24.613 |
| 900 | 1.402 | 10.73 | 8.69 | 7.26 | 26.68 | 2.565 | 24.927 |
| 1000 | 1.402 | 10.79 | 8.75 | 7.31 | 26.85 | 2.832 | 25.182 |

Under 30 K the mesh is too coarse for the few modes that count.

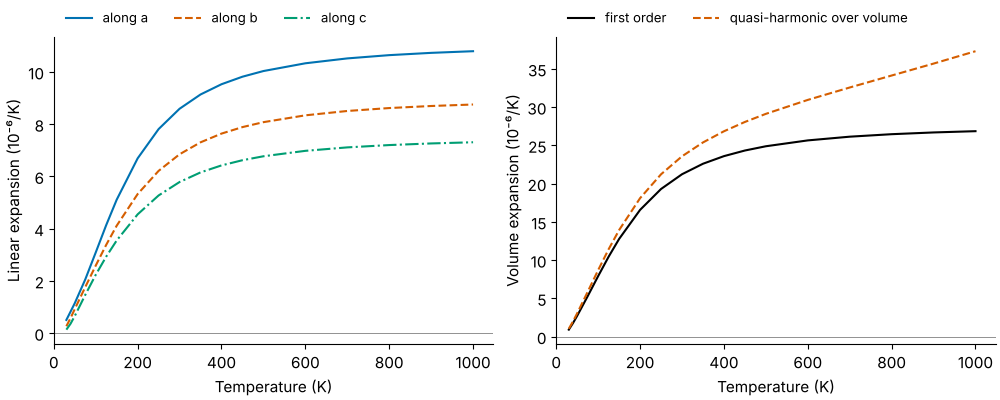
The coefficients of thermal expansion of S976, along the conventional cell's axes to first order (left) and of its volume (right). The quasi-harmonic curve ends where its least free energy leaves the volumes in the fit, or at 1,000 K.

#### The quasi-harmonic approximation over volume

At each of these volumes the cell's shape and the atoms were relaxed in the static potential, and the phonons were calculated again. Energies are in meV per atom, the static one being measured from the static minimum.

| Change (%) | Volume (Å³/atom) | Static energy | Static pressure (GPa) | Lowest mode (THz) | Mean (THz) | Phonons' free energy at 0 K | 300 K | 600 K | 900 K | In the fit |
| --- | --- | --- | --- | --- | --- | --- | --- | --- | --- | --- |
| −3.5 | 10.717 | 8.59 | 7.319 | 0.55 | 11.344 | 70.37 | 46.25 | −33.64 | −150.22 | yes |
| −2.0 | 10.884 | 2.73 | 4.008 | 0.54 | 11.111 | 68.92 | 44.20 | −37.03 | −155.09 | yes |
| −1.0 | 10.995 | 0.67 | 1.948 | 0.54 | 10.957 | 67.97 | 42.81 | −39.34 | −158.40 | yes |
| 0.0 | 11.106 | 0.00 | 0.000 | 0.53 | 10.806 | 67.04 | 41.43 | −41.66 | −161.75 | yes |
| 1.0 | 11.217 | 0.64 | −1.842 | 0.52 | 10.657 | 66.11 | 40.04 | −44.01 | −165.15 | yes |
| 2.0 | 11.328 | 2.53 | −3.580 | 0.51 | 10.512 | 65.21 | 38.65 | −46.37 | −168.56 | yes |
| 3.5 | 11.495 | 7.53 | −6.005 | 0.49 | 10.296 | 63.87 | 36.54 | −50.00 | −173.83 | yes |
| 5.0 | 11.661 | 14.94 | −8.217 | 0.47 | 10.087 | 62.57 | 34.41 | −53.69 | −179.20 | yes |
| 7.0 | 11.883 | 28.21 | −10.860 | 0.45 | 9.816 | 60.89 | 31.49 | −58.82 | −186.68 | yes |
| 9.5 | 12.161 | 49.56 | −13.693 | 0.41 | 9.489 | 58.87 | 27.53 | −65.94 | −197.13 | yes |

The static energy is fitted by a third-order Birch–Murnaghan curve, which gives the calculated pressures within 0.06 GPa, and the phonons' free energy by a parabola, which misses it at 300 K by at most 0.095 meV per atom. Their sum F is least at the equilibrium volume. There B = V·∂²F/∂V², α = (∂s/∂V)/B with s the entropy, and Cp = Cv + T·V·B·α².

| T (K) | Volume (Å³/atom) | B (GPa) | α volume (10⁻⁶/K) | The same to first order | Cp (J/(K mol of atoms)) |
| --- | --- | --- | --- | --- | --- |
| 0 | 11.1847 | 185.0 | 0.0 | 0.0 | 0.000 |
| 50 | 11.1851 | 184.8 | 3.1 | 2.7 | 2.565 |
| 75 | 11.1862 | 184.4 | 5.9 | 5.3 | 4.897 |
| 100 | 11.1883 | 183.8 | 8.7 | 7.9 | 7.248 |
| 125 | 11.1912 | 183.1 | 11.4 | 10.4 | 9.522 |
| 150 | 11.1948 | 182.4 | 13.9 | 12.8 | 11.615 |
| 200 | 11.2039 | 180.7 | 18.1 | 16.6 | 15.075 |
| 250 | 11.2147 | 178.9 | 21.2 | 19.3 | 17.602 |
| 300 | 11.2273 | 177.1 | 23.6 | 21.2 | 19.415 |
| 350 | 11.2410 | 175.1 | 25.4 | 22.6 | 20.730 |
| 400 | 11.2558 | 173.1 | 26.8 | 23.6 | 21.705 |
| 450 | 11.2713 | 171.1 | 28.1 | 24.3 | 22.447 |
| 500 | 11.2876 | 169.1 | 29.1 | 24.9 | 23.028 |
| 600 | 11.3215 | 165.0 | 30.9 | 25.6 | 23.881 |
| 700 | 11.3573 | 160.8 | 32.6 | 26.1 | 24.491 |
| 800 | 11.3955 | 156.5 | 34.1 | 26.5 | 24.969 |
| 900 | 11.4352 | 152.1 | 35.7 | 26.7 | 25.374 |
| 1000 | 11.4771 | 147.6 | 37.3 | 26.8 | 25.741 |

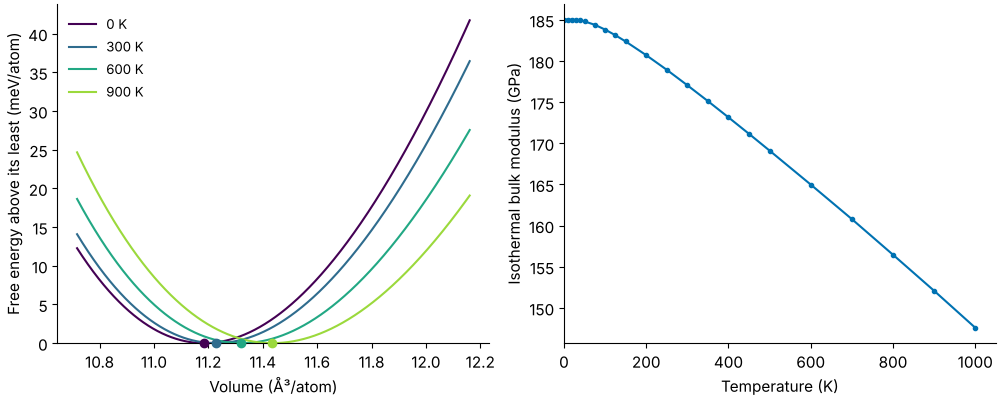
The fitted quasi-harmonic free energy of S976 against volume, each curve measured from its own lowest value, with a dot on each minimum that lies inside the range (left). The bulk modulus is the curvature at the minimum (right).

#### Error bars

The first-order calculation was repeated with a supercell of 1440 atoms, a mesh of 8×8×4 and strains of ±1.0%. Its lowest mode is 0.62 THz. At 300 K the two runs give the following.

| Run | α along a (10⁻⁶/K) | along b | along c | α volume | γ = αBV/Cv | Static B (GPa) | Cp (J/(K mol of atoms)) | Entropy (J/(K mol of atoms)) |
| --- | --- | --- | --- | --- | --- | --- | --- | --- |
| Main | 8.59 | 6.85 | 5.78 | 21.22 | 1.41 | 189.39 | 19.25 | 18.67 |
| Repeated | 8.61 | 6.97 | 5.64 | 21.21 | 1.41 | 189.45 | 19.25 | 18.67 |

The fit over volume was repeated without an outer volume.

| Fit | B (GPa) | α volume (10⁻⁶/K) |
| --- | --- | --- |
| All volumes | 177.05 | 23.56 |
| Without the smallest | 177.21 | 23.25 |
| Without the largest | 178.15 | 23.39 |

| Value | Source | Arithmetic | Change |
| --- | --- | --- | --- |
| Volume expansion, first order (10⁻⁶/K) | supercell, mesh and strain | 21.21 − 21.22 | −0.01 |
| Volume expansion, first order (10⁻⁶/K) | the two theories | 23.56 − 21.22 | 2.34 |
| Volume expansion, quasi-harmonic over volume (10⁻⁶/K) | the two theories | 21.22 − 23.56 | −2.34 |
| Volume expansion, quasi-harmonic over volume (10⁻⁶/K) | the fit's range | 23.25 − 23.56 | −0.31 |
| Grüneisen parameter, αBV/Cv | supercell, mesh and strain | 1.41 − 1.41 | 0.00 |
| Grüneisen parameter, αBV/Cv | the two theories | 2.34 × 0.0664, which is BV/Cv in 10⁶ K | 0.16 |
| Cp (J/(K mol of atoms)) | supercell, mesh and strain | 19.25 − 19.25 | 0.00 |
| Cp (J/(K mol of atoms)) | the expansion's bar | 2 × 2.34/21.22 × 0.17, which is Cp − Cv | 0.04 |
| Vibrational entropy (J/(K mol of atoms)) | supercell, mesh and strain | 18.67 − 18.67 | 0.00 |
| Static bulk modulus (GPa) | supercell, mesh and strain | 189.45 − 189.39 | 0.06 |
| Bulk modulus, quasi-harmonic over volume (GPa) | the fit's range | 178.15 − 177.05 | 1.10 |

A value's bar is the root of the sum of the squares of its changes, and at least one in the last place that is printed.

### The polymorph's values

| At 300 K | Value | Error bar | The bar covers |
| --- | --- | --- | --- |
| Volume expansion, first order (10⁻⁶/K) | 21.2 | ±2.3 | supercell, mesh and strain; the two theories |
| Volume expansion, quasi-harmonic over volume (10⁻⁶/K) | 23.6 | ±2.4 | the two theories; the fit's range |
| Grüneisen parameter, αBV/Cv | 1.41 | ±0.16 | supercell, mesh and strain; the two theories |
| Cp (J/(K mol of atoms)) | 19.25 | ±0.04 | supercell, mesh and strain; the expansion's bar |
| Vibrational entropy (J/(K mol of atoms)) | 18.67 | ±0.01 | supercell, mesh and strain |
| Static bulk modulus (GPa) | 189.4 | ±0.1 | supercell, mesh and strain |
| Bulk modulus, quasi-harmonic over volume (GPa) | 177.1 | ±1.1 | the fit's range |
| Cp (J/(g K)) | 0.372 | ±0.001 | supercell, mesh and strain; the expansion's bar |
| Debye temperature of the hot limit, from the mean square frequency (K) | 748 | not calculated | nothing |

The linear expansion of S976 at 300 K, to first order and in 10⁻⁶/K, is:

| Run | Along a | Along b | Along c | Least principal value | Middle | Greatest |
| --- | --- | --- | --- | --- | --- | --- |
| Main | 8.6 | 6.8 | 5.8 | 5.8 | 6.8 | 8.6 |
| Repeated with other settings | 8.6 | 7.0 | 5.6 | 5.6 | 7.0 | 8.6 |

No bar covers anharmonicity beyond the quasi-harmonic level or the functional's error. The potential has no spins, so magnetic order, its heat capacity and its coupling to the lattice are left out. No separate long-range electric term is added to the phonons, so the splitting of longitudinal from transverse optical modes is missing at Γ and rough near it. Values above room temperature assume that the phase survives.

## Thermal conductivity of the lattice of polymorph S976

The phonons here are calculated in the learned interatomic potential that was used for the structure search.

Phonons carry heat in two ways. Each mode travels as a particle until it is scattered, which gives κ = Σ c·v·v·τ/V from its heat capacity c, group velocity v and lifetime τ. Where branches lie closer together than their widths, heat also passes between them like a wave. That second part, the coherence, comes from the terms of the Green–Kubo formula that join two different branches at one wave vector, each weighted by a Lorentzian of their difference in frequency with the sum of their widths. It is negligible in simple crystals, but its share grows with temperature, and it can dominate in large or soft cells. Both need the modes' widths, and so the cubic part of the energy.

### Polymorph S976

The structure (32 atoms in the primitive cell) is at rest in the potential, and its harmonic constants come from a supercell of 3424 atoms.

#### How anharmonic it is

Six supercells were drawn at each temperature from the harmonic phonons' own distribution of displacements, with zero-point motion and without modes under 0.3 THz. The measure is the rms of the force that the harmonic constants miss, over the rms of the whole force. The test's supercell is smaller than the phonons', and has harmonic constants of its own. Perturbation theory is taken here to be rough where that passes 0.4.

| T (K) | All atoms | O | Cr | In | Er |
| --- | --- | --- | --- | --- | --- |
| 100 | 0.195 | 0.178 | 0.239 | 0.213 | 0.189 |
| 300 | 0.234 | 0.228 | 0.248 | 0.253 | 0.214 |
| 600 | 0.318 | 0.316 | 0.344 | 0.310 | 0.296 |

#### Third-order force constants

Each atom of the primitive cell was moved by ±0.03 Å along each axis, together with each atom within 4.95 Å of it, in a supercell of 192 atoms. That took 51,552 supercells. From the force F on a third atom, Φ = −[F(+,+) − F(+,−) − F(−,+) + F(−,−)]/(4h²), where h is the step. The constants were kept for the 30,380 ordered sets of three atoms, the first in the primitive cell, that all lie within that range of one another. They should not depend on the order of the three, and averaging over the orders changed them by 0.61%. They should also sum to zero over any one atom, since moving the whole crystal costs nothing. The cut-off breaks that rule slightly, and restoring it changed them by 2.16%.

#### Widths

A mode decays into two others, or merges with one, at a rate given by the golden rule, and its width is that rate over 2π. The sum runs over a mesh of 168 wave vectors, of which 40 are distinct, with tetrahedra for the conservation of energy. Natural isotopes add a width that doesn't depend on temperature. Widths here are full widths in THz, and a lifetime is τ = 1/(2π × width). These are the optical modes at Γ. The rule fails for a mode that is wider than its frequency, and overstates the isotopes' width in a flat branch. No separate long-range electric term is added to the phonons, so the splitting of longitudinal from transverse optical modes is missing at Γ and rough near it.

| Mode | THz | Width at 100 K | 300 K | 600 K | From isotopes | Lifetime at 300 K (ps) |
| --- | --- | --- | --- | --- | --- | --- |
| 4 | 2.19 | 0.0026 | 0.0137 | 0.0301 | 0.0000 | 11.6 |
| 5 | 2.48 | 0.0024 | 0.0195 | 0.0455 | 0.0001 | 8.12 |
| 6 | 2.65 | 0.0058 | 0.0284 | 0.0612 | 0.0001 | 5.60 |
| 7 | 3.32 | 0.0037 | 0.0237 | 0.0532 | 0.0001 | 6.70 |
| 8 | 3.52 | 0.0046 | 0.0279 | 0.0631 | 0.0002 | 5.68 |
| 9 | 3.63 | 0.0064 | 0.0458 | 0.1057 | 0.0012 | 3.38 |
| 10 | 3.73 | 0.0073 | 0.0394 | 0.0871 | 0.0004 | 4.00 |
| 11 | 3.74 | 0.0088 | 0.0565 | 0.1277 | 0.0005 | 2.79 |
| 12 | 3.76 | 0.0088 | 0.0531 | 0.1191 | 0.0002 | 2.99 |
| 13 | 3.80 | 0.0070 | 0.0457 | 0.1051 | 0.0007 | 3.43 |
| 14 | 4.23 | 0.0058 | 0.0400 | 0.0919 | 0.0003 | 3.95 |
| 15 | 4.24 | 0.0064 | 0.0364 | 0.0805 | 0.0005 | 4.31 |
| 16 | 4.69 | 0.0088 | 0.0580 | 0.1318 | 0.0001 | 2.74 |
| 17 | 4.78 | 0.0058 | 0.0396 | 0.0914 | 0.0007 | 3.95 |
| 18 | 4.86 | 0.0070 | 0.0387 | 0.0863 | 0.0004 | 4.07 |
| 19 | 4.99 | 0.0059 | 0.0373 | 0.0857 | 0.0001 | 4.26 |
| 20 | 5.08 | 0.0123 | 0.0677 | 0.1517 | 0.0001 | 2.35 |
| 21 | 5.10 | 0.0103 | 0.0617 | 0.1398 | 0.0003 | 2.57 |
| 22 | 5.11 | 0.0072 | 0.0438 | 0.1013 | 0.0002 | 3.62 |
| 23 | 5.74 | 0.0159 | 0.0759 | 0.1703 | 0.0001 | 2.09 |
| 24 | 5.74 | 0.0146 | 0.0762 | 0.1686 | 0.0002 | 2.08 |
| 25 | 6.00 | 0.0284 | 0.1419 | 0.3133 | 0.0011 | 1.11 |
| 26 | 6.06 | 0.0278 | 0.1201 | 0.2567 | 0.0008 | 1.32 |
| 27 | 6.59 | 0.0254 | 0.1223 | 0.2693 | 0.0007 | 1.29 |
| 28 | 6.65 | 0.0327 | 0.1468 | 0.3183 | 0.0004 | 1.08 |
| 29 | 6.87 | 0.0698 | 0.2967 | 0.6383 | 0.0002 | 0.536 |
| 30 | 7.16 | 0.0493 | 0.2372 | 0.5170 | 0.0010 | 0.668 |
| 31 | 7.26 | 0.0647 | 0.2586 | 0.5507 | 0.0009 | 0.613 |
| 32 | 7.82 | 0.0501 | 0.2243 | 0.4867 | 0.0006 | 0.708 |
| 33 | 7.89 | 0.0373 | 0.1560 | 0.3375 | 0.0017 | 1.01 |
| 34 | 8.23 | 0.0309 | 0.1203 | 0.2562 | 0.0006 | 1.32 |
| 35 | 8.53 | 0.0383 | 0.1529 | 0.3304 | 0.0013 | 1.03 |
| 36 | 8.60 | 0.0504 | 0.1889 | 0.4028 | 0.0004 | 0.841 |
| 37 | 8.67 | 0.0431 | 0.1963 | 0.4286 | 0.0003 | 0.809 |
| 38 | 8.77 | 0.0441 | 0.1725 | 0.3719 | 0.0004 | 0.921 |
| 39 | 9.19 | 0.0747 | 0.2777 | 0.5891 | 0.0003 | 0.572 |
| 40 | 9.32 | 0.0483 | 0.1622 | 0.3398 | 0.0005 | 0.978 |
| 41 | 9.77 | 0.0498 | 0.1933 | 0.4176 | 0.0018 | 0.816 |
| 42 | 9.89 | 0.0614 | 0.2132 | 0.4542 | 0.0014 | 0.742 |
| 43 | 10.03 | 0.0388 | 0.1368 | 0.2896 | 0.0036 | 1.13 |
| 44 | 10.24 | 0.0551 | 0.1780 | 0.3736 | 0.0013 | 0.888 |
| 45 | 10.39 | 0.0810 | 0.2606 | 0.5432 | 0.0005 | 0.609 |
| 46 | 10.56 | 0.0684 | 0.2576 | 0.5600 | 0.0014 | 0.615 |
| 47 | 10.57 | 0.0444 | 0.1575 | 0.3368 | 0.0019 | 0.998 |
| 48 | 10.72 | 0.0531 | 0.1621 | 0.3353 | 0.0007 | 0.978 |
| 49 | 10.77 | 0.0415 | 0.1413 | 0.2972 | 0.0010 | 1.12 |
| 50 | 10.79 | 0.0619 | 0.2128 | 0.4511 | 0.0019 | 0.741 |
| 51 | 10.88 | 0.0608 | 0.1934 | 0.4016 | 0.0027 | 0.812 |
| 52 | 11.05 | 0.0655 | 0.2231 | 0.4708 | 0.0020 | 0.707 |
| 53 | 11.19 | 0.0826 | 0.2534 | 0.5335 | 0.0016 | 0.624 |
| 54 | 11.31 | 0.0731 | 0.2561 | 0.5472 | 0.0041 | 0.612 |
| 55 | 11.75 | 0.0719 | 0.2235 | 0.4656 | 0.0023 | 0.705 |
| 56 | 11.77 | 0.0573 | 0.1894 | 0.3986 | 0.0014 | 0.834 |
| 57 | 11.82 | 0.0888 | 0.2500 | 0.5080 | 0.0012 | 0.634 |
| 58 | 12.58 | 0.0780 | 0.2176 | 0.4425 | 0.0017 | 0.726 |
| 59 | 12.70 | 0.1105 | 0.2967 | 0.5971 | 0.0017 | 0.533 |
| 60 | 12.83 | 0.0773 | 0.2040 | 0.4097 | 0.0011 | 0.776 |
| 61 | 12.94 | 0.0488 | 0.1293 | 0.2600 | 0.0004 | 1.23 |
| 62 | 13.00 | 0.0782 | 0.2418 | 0.4991 | 0.0005 | 0.657 |
| 63 | 13.04 | 0.0878 | 0.2481 | 0.5032 | 0.0010 | 0.639 |
| 64 | 13.16 | 0.1099 | 0.2654 | 0.5228 | 0.0012 | 0.597 |
| 65 | 13.42 | 0.0698 | 0.1781 | 0.3547 | 0.0014 | 0.887 |
| 66 | 13.57 | 0.1060 | 0.2608 | 0.5155 | 0.0015 | 0.607 |
| 67 | 13.81 | 0.1014 | 0.2441 | 0.4820 | 0.0017 | 0.647 |
| 68 | 13.92 | 0.1609 | 0.3644 | 0.7119 | 0.0010 | 0.436 |
| 69 | 14.17 | 0.1008 | 0.2515 | 0.4988 | 0.0017 | 0.628 |
| 70 | 14.48 | 0.0884 | 0.2148 | 0.4234 | 0.0006 | 0.739 |
| 71 | 14.52 | 0.1207 | 0.2823 | 0.5553 | 0.0000 | 0.564 |
| 72 | 14.53 | 0.2751 | 0.5883 | 1.1328 | 0.0000 | 0.271 |
| 73 | 14.64 | 0.1163 | 0.2829 | 0.5606 | 0.0010 | 0.561 |
| 74 | 14.86 | 0.1912 | 0.4487 | 0.8814 | 0.0019 | 0.353 |
| 75 | 15.09 | 0.1290 | 0.2879 | 0.5577 | 0.0013 | 0.550 |
| 76 | 15.48 | 0.1428 | 0.3153 | 0.6099 | 0.0018 | 0.502 |
| 77 | 15.51 | 0.1828 | 0.3825 | 0.7298 | 0.0021 | 0.414 |
| 78 | 16.17 | 0.1929 | 0.4351 | 0.8457 | 0.0018 | 0.364 |
| 79 | 16.67 | 0.1530 | 0.3797 | 0.7545 | 0.0019 | 0.417 |
| 80 | 16.71 | 0.1517 | 0.2932 | 0.5503 | 0.0060 | 0.532 |
| 81 | 16.89 | 0.1442 | 0.3081 | 0.5933 | 0.0014 | 0.514 |
| 82 | 17.11 | 0.1384 | 0.2592 | 0.4819 | 0.0023 | 0.609 |
| 83 | 17.53 | 0.2119 | 0.4244 | 0.8040 | 0.0011 | 0.374 |
| 84 | 17.55 | 0.1715 | 0.3251 | 0.6054 | 0.0013 | 0.488 |
| 85 | 17.74 | 0.2742 | 0.4899 | 0.9009 | 0.0033 | 0.323 |
| 86 | 17.86 | 0.1515 | 0.3250 | 0.6244 | 0.0030 | 0.485 |
| 87 | 18.15 | 0.1949 | 0.3870 | 0.7302 | 0.0006 | 0.411 |
| 88 | 18.45 | 0.2683 | 0.4795 | 0.8786 | 0.0019 | 0.331 |
| 89 | 18.67 | 0.1334 | 0.2517 | 0.4676 | 0.0028 | 0.625 |
| 90 | 18.68 | 0.1927 | 0.3526 | 0.6489 | 0.0028 | 0.448 |
| 91 | 18.84 | 0.1576 | 0.2899 | 0.5347 | 0.0055 | 0.539 |
| 92 | 19.19 | 0.1759 | 0.3127 | 0.5720 | 0.0018 | 0.506 |
| 93 | 20.44 | 0.3651 | 0.5963 | 1.0637 | 0.0026 | 0.266 |
| 94 | 21.00 | 0.3339 | 0.5425 | 0.9647 | 0.0066 | 0.290 |
| 95 | 21.10 | 0.4246 | 0.6639 | 1.1700 | 0.0013 | 0.239 |
| 96 | 21.42 | 0.4191 | 0.6568 | 1.1565 | 0.0046 | 0.241 |

Over the whole mesh at 300 K, with the branches numbered by frequency and the means weighted by heat capacity:

| Branch | Mean THz | Heat capacity (kJ/(m³ K)) | Mean speed (km/s) | Mean width (THz) | Particle conductivity (mW/(m K)) |
| --- | --- | --- | --- | --- | --- |
| 1 | 1.92 | 38.3 | 1.385 | 0.0210 | 800.1 |
| 2 | 2.00 | 38.3 | 1.510 | 0.0197 | 1021.8 |
| 3 | 2.26 | 38.2 | 1.553 | 0.0197 | 746.1 |
| 4 | 2.53 | 38.3 | 1.211 | 0.0206 | 245.4 |
| 5 | 2.79 | 38.2 | 1.037 | 0.0252 | 317.6 |
| 6 | 2.98 | 38.1 | 0.815 | 0.0268 | 99.5 |
| 7 | 3.28 | 38.0 | 0.608 | 0.0355 | 24.7 |
| 8 | 3.39 | 37.9 | 0.566 | 0.0360 | 22.4 |
| 9 | 3.49 | 37.9 | 0.480 | 0.0374 | 14.8 |
| 10 | 3.56 | 37.8 | 0.448 | 0.0383 | 12.5 |
| 11 | 3.67 | 37.8 | 0.445 | 0.0391 | 12.9 |
| 12 | 3.74 | 37.7 | 0.450 | 0.0378 | 17.3 |
| 13 | 3.88 | 37.6 | 0.663 | 0.0443 | 24.1 |
| 14 | 4.00 | 37.6 | 0.624 | 0.0480 | 20.8 |
| 15 | 4.15 | 37.5 | 0.501 | 0.0475 | 15.6 |
| 16 | 4.30 | 37.4 | 0.771 | 0.0455 | 36.2 |
| 17 | 4.49 | 37.2 | 0.842 | 0.0487 | 36.4 |
| 18 | 4.66 | 37.1 | 0.858 | 0.0535 | 36.2 |
| 19 | 4.88 | 36.9 | 0.761 | 0.0515 | 34.8 |
| 20 | 5.03 | 36.8 | 0.816 | 0.0554 | 31.8 |
| 21 | 5.44 | 36.5 | 0.791 | 0.0643 | 27.4 |
| 22 | 5.65 | 36.3 | 0.897 | 0.0843 | 23.8 |
| 23 | 6.01 | 36.0 | 0.653 | 0.1146 | 8.9 |
| 24 | 6.12 | 35.9 | 0.559 | 0.1122 | 8.1 |
| 25 | 6.27 | 35.7 | 0.583 | 0.1166 | 7.9 |
| 26 | 6.37 | 35.7 | 0.564 | 0.1099 | 6.3 |
| 27 | 6.76 | 35.3 | 0.655 | 0.1318 | 7.8 |
| 28 | 6.87 | 35.2 | 0.747 | 0.1465 | 9.1 |
| 29 | 7.16 | 34.9 | 0.619 | 0.1807 | 4.8 |
| 30 | 7.29 | 34.7 | 0.378 | 0.1726 | 1.9 |
| 31 | 7.66 | 34.3 | 0.725 | 0.1705 | 6.7 |
| 32 | 7.81 | 34.2 | 0.693 | 0.1860 | 5.8 |
| 33 | 7.98 | 34.0 | 0.693 | 0.1804 | 5.7 |
| 34 | 8.12 | 33.8 | 0.731 | 0.1728 | 6.7 |
| 35 | 8.35 | 33.6 | 0.640 | 0.1695 | 6.5 |
| 36 | 8.48 | 33.4 | 0.587 | 0.1739 | 4.5 |
| 37 | 9.00 | 32.8 | 0.563 | 0.1715 | 3.5 |
| 38 | 9.05 | 32.7 | 0.545 | 0.1707 | 3.3 |
| 39 | 9.38 | 32.3 | 0.493 | 0.1926 | 2.6 |
| 40 | 9.46 | 32.2 | 0.322 | 0.1746 | 1.3 |
| 41 | 9.64 | 32.0 | 0.414 | 0.1815 | 1.9 |
| 42 | 9.73 | 31.9 | 0.435 | 0.1811 | 2.2 |
| 43 | 9.88 | 31.7 | 0.456 | 0.1802 | 2.3 |
| 44 | 9.99 | 31.5 | 0.458 | 0.1711 | 2.5 |
| 45 | 10.19 | 31.3 | 0.607 | 0.2074 | 3.9 |
| 46 | 10.29 | 31.2 | 0.539 | 0.2068 | 3.1 |
| 47 | 10.53 | 30.8 | 0.479 | 0.2068 | 2.3 |
| 48 | 10.63 | 30.7 | 0.455 | 0.1961 | 2.1 |
| 49 | 10.82 | 30.4 | 0.387 | 0.1972 | 1.7 |
| 50 | 10.89 | 30.4 | 0.404 | 0.2006 | 1.6 |
| 51 | 11.08 | 30.1 | 0.582 | 0.2151 | 2.9 |
| 52 | 11.20 | 29.9 | 0.437 | 0.2096 | 2.0 |
| 53 | 11.38 | 29.7 | 0.507 | 0.2390 | 2.0 |
| 54 | 11.49 | 29.5 | 0.498 | 0.2389 | 2.0 |
| 55 | 11.76 | 29.2 | 0.489 | 0.2355 | 2.0 |
| 56 | 11.85 | 29.0 | 0.454 | 0.2274 | 1.9 |
| 57 | 12.20 | 28.6 | 0.765 | 0.2194 | 6.7 |
| 58 | 12.38 | 28.3 | 0.612 | 0.2351 | 3.2 |
| 59 | 12.54 | 28.1 | 0.568 | 0.2353 | 2.6 |
| 60 | 12.65 | 27.9 | 0.469 | 0.2102 | 1.9 |
| 61 | 12.75 | 27.8 | 0.525 | 0.2184 | 2.3 |
| 62 | 12.91 | 27.6 | 0.746 | 0.2437 | 3.9 |
| 63 | 13.14 | 27.2 | 0.646 | 0.2451 | 3.1 |
| 64 | 13.26 | 27.1 | 0.544 | 0.2372 | 2.5 |
| 65 | 13.51 | 26.7 | 0.507 | 0.2362 | 1.8 |
| 66 | 13.63 | 26.5 | 0.593 | 0.2484 | 2.6 |
| 67 | 13.84 | 26.2 | 0.556 | 0.2660 | 2.2 |
| 68 | 13.99 | 26.0 | 0.656 | 0.2644 | 3.8 |
| 69 | 14.27 | 25.6 | 0.448 | 0.2533 | 1.5 |
| 70 | 14.39 | 25.4 | 0.507 | 0.2626 | 1.8 |
| 71 | 14.72 | 25.0 | 0.660 | 0.3098 | 2.2 |
| 72 | 14.81 | 24.8 | 0.629 | 0.2665 | 2.5 |
| 73 | 15.07 | 24.5 | 0.801 | 0.3236 | 2.9 |
| 74 | 15.20 | 24.3 | 0.715 | 0.3416 | 2.5 |
| 75 | 15.49 | 23.9 | 0.791 | 0.3758 | 2.6 |
| 76 | 15.62 | 23.7 | 0.747 | 0.3724 | 2.1 |
| 77 | 15.94 | 23.2 | 1.018 | 0.3896 | 5.5 |
| 78 | 16.09 | 23.0 | 0.811 | 0.4132 | 2.3 |
| 79 | 16.42 | 22.5 | 0.503 | 0.3426 | 1.2 |
| 80 | 16.53 | 22.4 | 0.566 | 0.3241 | 1.6 |
| 81 | 16.70 | 22.1 | 0.498 | 0.3184 | 1.2 |
| 82 | 16.85 | 21.9 | 0.635 | 0.3276 | 1.8 |
| 83 | 17.29 | 21.3 | 0.784 | 0.3409 | 2.5 |
| 84 | 17.47 | 21.0 | 0.845 | 0.3652 | 2.8 |
| 85 | 17.80 | 20.6 | 0.699 | 0.3512 | 2.0 |
| 86 | 18.02 | 20.3 | 0.830 | 0.3604 | 2.8 |
| 87 | 18.64 | 19.4 | 0.705 | 0.3231 | 1.9 |
| 88 | 18.77 | 19.3 | 0.559 | 0.3375 | 1.2 |
| 89 | 19.24 | 18.6 | 1.491 | 0.4444 | 6.1 |
| 90 | 19.47 | 18.3 | 1.332 | 0.4669 | 4.7 |
| 91 | 19.71 | 18.0 | 1.057 | 0.4514 | 3.7 |
| 92 | 19.79 | 17.9 | 0.955 | 0.4394 | 3.0 |
| 93 | 20.65 | 16.8 | 0.705 | 0.5508 | 0.9 |
| 94 | 20.92 | 16.5 | 0.696 | 0.5748 | 1.0 |
| 95 | 21.43 | 15.8 | 0.815 | 0.5624 | 1.4 |
| 96 | 21.74 | 15.4 | 0.807 | 0.5547 | 1.3 |

The heat capacity comes to 2.85 MJ/(m³ K), and the last column to 3.86 W/(m K). The mean mode moves at 0.68 km/s and has a width of 0.19 THz, against a mean spacing between branches of 22.32/96 = 0.23 THz. Weighted by the particle conductivity, the median speed is 2.91 km/s, the median lifetime 14 ps and the median mean free path 57 nm.

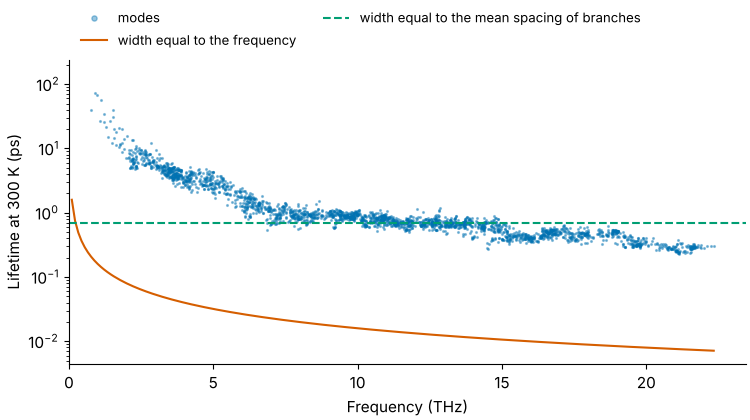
The lifetimes at 300 K of 2,500 modes of S976, picked at random from the mesh's distinct wave vectors. Modes below the dashed line overlap their neighbours, as do some above it where branches crowd. Below the solid line a mode would hardly oscillate, and none of those drawn lies there.

#### The conductivity

Conductivities are in W/(m K). x, y and z are the Cartesian axes in which the conventional cell's unit vectors are a = (1.000, 0.000, 0.000), b = (0.000, −1.000, 0.000), c = (0.000, 0.000, −1.000).

| T (K) | xx | yy | zz | yz | xz | xy | Mean as particles | Mean between branches | Mean in total | Width ÷ frequency, capped at 100%, mean by heat capacity |
| --- | --- | --- | --- | --- | --- | --- | --- | --- | --- | --- |
| 50 | 66.671 | 86.826 | 81.431 | 0.000 | 0.000 | 0.000 | 78.096 | 0.213 | 78.309 | 0.1% |
| 100 | 17.156 | 22.220 | 21.890 | 0.000 | 0.000 | 0.000 | 20.128 | 0.294 | 20.422 | 0.3% |
| 150 | 8.753 | 11.136 | 11.273 | 0.000 | 0.000 | 0.000 | 10.072 | 0.315 | 10.387 | 0.7% |
| 200 | 5.912 | 7.333 | 7.550 | 0.000 | 0.000 | 0.000 | 6.551 | 0.380 | 6.932 | 1.0% |
| 300 | 3.838 | 4.521 | 4.763 | 0.000 | 0.000 | 0.000 | 3.864 | 0.510 | 4.374 | 1.7% |
| 400 | 3.027 | 3.414 | 3.657 | 0.000 | 0.000 | 0.000 | 2.765 | 0.601 | 3.366 | 2.4% |
| 500 | 2.593 | 2.824 | 3.063 | 0.000 | 0.000 | 0.000 | 2.163 | 0.664 | 2.827 | 3.0% |
| 600 | 2.320 | 2.455 | 2.691 | 0.000 | 0.000 | 0.000 | 1.781 | 0.708 | 2.489 | 3.7% |
| 750 | 2.056 | 2.105 | 2.335 | 0.000 | 0.000 | 0.000 | 1.410 | 0.755 | 2.165 | 4.6% |
| 900 | 1.882 | 1.879 | 2.104 | 0.000 | 0.000 | 0.000 | 1.169 | 0.786 | 1.955 | 5.5% |

At 300 K the principal values are 3.84, 4.52 and 4.76, and the terms between branches give 12% of the mean. From 300 to 600 K the mean goes as T to the power −0.81, where particles with a classical heat capacity would give −1. The value at 50 K hangs on few modes, and is the least sure.

With the heat capacity C, the mean conductivity gives the diffusivity κ/C, which sets how fast a change of temperature spreads, and the effusivity √(κC), which sets how much heat a surface takes up.

| T (K) | κ (W/(m K)) | C (MJ/(m³ K)) | Diffusivity (mm²/s) | Effusivity (W √s/(m² K)) |
| --- | --- | --- | --- | --- |
| 100 | 20.4 | 1.07 | 19.1 | 4670 |
| 300 | 4.37 | 2.85 | 1.53 | 3530 |
| 600 | 2.49 | 3.46 | 0.719 | 2930 |

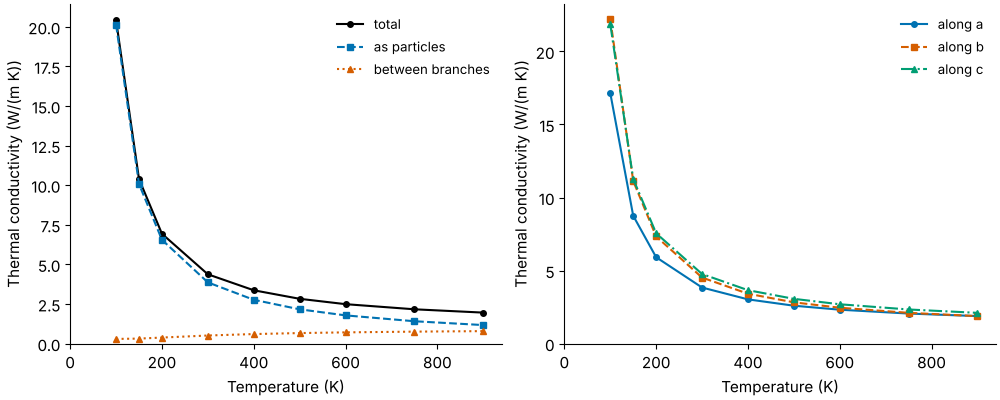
The lattice's thermal conductivity of S976, from the first run (on a mesh, with Lorentzian lines), as the mean over directions with its two parts (left), and in total along the conventional cell's axes (right).

#### Which phonons carry it

| Frequency (THz) | Particle conductivity at 300 K (mW/(m K)) |
| --- | --- |
| 0.00 to 1.12 | 786.8 |
| 1.12 to 2.23 | 1947.2 |
| 2.23 to 3.35 | 520.6 |
| 3.35 to 4.47 | 192.8 |
| 4.47 to 5.58 | 157.8 |
| 5.58 to 6.70 | 52.0 |
| 6.70 to 7.82 | 31.4 |
| 7.82 to 8.94 | 26.7 |
| 8.94 to 10.05 | 17.4 |
| 10.05 to 11.17 | 17.7 |
| 11.17 to 12.29 | 16.4 |
| 12.29 to 13.40 | 20.2 |
| 13.40 to 14.52 | 13.4 |
| 14.52 to 15.64 | 14.5 |
| 15.64 to 16.75 | 12.2 |
| 16.75 to 17.87 | 8.4 |
| 17.87 to 18.99 | 7.6 |
| 18.99 to 20.10 | 16.4 |
| 20.10 to 21.22 | 2.0 |
| 21.22 to 22.34 | 2.6 |

| Mean free path up to (nm) | Share of the particle conductivity |
| --- | --- |
| 0.48 | 1.7% |
| 0.96 | 4.7% |
| 1.9 | 7.3% |
| 3.9 | 13.0% |
| 7.7 | 19.1% |
| 15 | 25.2% |
| 31 | 38.3% |
| 62 | 51.7% |
| 124 | 73.3% |
| 247 | 96.6% |

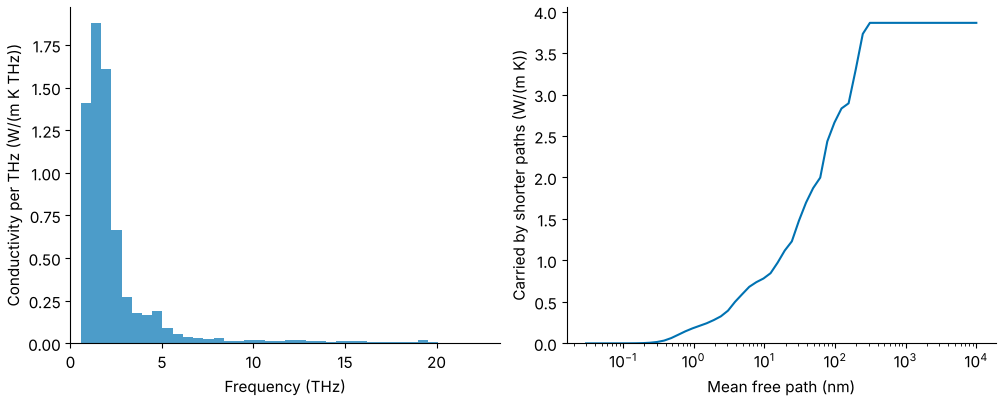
Which phonons of S976 carry the particle part of the conductivity at 300 K, by frequency (left) and accumulated over mean free path (right). Half of it comes from under 1.7 THz, and half from paths shorter than 57 nm.

Walls a distance L apart add a rate of about v/L to each mode. This is the mean conductivity with them, taking the terms between branches as unchanged, beside that of an isotopically pure crystal.

| T (K) | Large crystal | L = 10 nm | L = 30 nm | L = 100 nm | L = 1,000 nm | No isotopes |
| --- | --- | --- | --- | --- | --- | --- |
| 100 | 20.4 | 1.80 | 3.41 | 6.39 | 14.6 | 20.8 |
| 300 | 4.37 | 1.60 | 2.22 | 3.02 | 4.10 | 4.39 |
| 600 | 2.49 | 1.44 | 1.76 | 2.10 | 2.43 | 2.49 |

#### Convergence

At 300 K, as means over directions in W/(m K):

| Run | Wave vectors | Range of the constants (Å) | As particles | Between branches | Total |
| --- | --- | --- | --- | --- | --- |
| Main | 168 | 4.95 | 3.864 | 0.510 | 4.374 |
| Coarser mesh | 60 | 4.95 | 2.754 | 0.871 | 3.625 |
| Coarser mesh and shorter range | 60 | 4.06 | 2.800 | 0.884 | 3.684 |

The runs' differences give an error bar on the mean at 300 K. Where the finer mesh gives more, what a mesh misses is taken to go as its spacing.

| Source | Arithmetic | Change (W/(m K)) |
| --- | --- | --- |
| Mesh, carried on to an endless one | (4.374 − 3.625)/(∛(168/60) − 1) | 1.829 |
| Range of the constants | 3.684 − 3.625 | 0.059 |

The root of the sum of their squares is 1.830 W/(m K).

A finite mesh misses the longest sound waves, and relaxation times treat collisions that keep the crystal momentum as if they resisted the flow. Both tend to make the value too low, and leaving out four-phonon scattering and defects makes it too high.

### The polymorph's values

At 300 K the mean is 4.4 ± 1.8 W/(m K). That bar is the mean's alone, and covers the mesh and the range of the third-order constants, but those constants weren't tested against DFT for S976. It doesn't cover the harmonic supercell's size, four-phonon scattering, the shift of frequencies with temperature or defects, which may matter more.

At 300 K S976 conducts 3.84, 4.52 and 4.76 W/(m K) along its conventional axes a, b and c. Half of its particle part comes from mean free paths under 57 nm, and grains of 30 nm would bring the mean down to 2.22 W/(m K).

A screw axis or glide plane pairs bands on the zone's faces. Where the mesh has points there, their heat can be counted as coherence, so that share may be too high and the particle part too low. The total is hardly affected, but the figures for grains and free paths rest on the particle part. In S976 a coarser mesh changes the value at 300 K by −17%, so it isn't converged to better than that. The potential has no spins, so magnetic order, its heat capacity and its coupling to the lattice are left out. No separate long-range electric term is added to the phonons, so the splitting of longitudinal from transverse optical modes is missing at Γ and rough near it. The values are for a perfect crystal, and assume that the phase survives at each temperature.



## Inelastic neutron scattering of polymorph S976

The phonons here are calculated in the learned interatomic potential that was used for the structure search.

A neutron that creates a phonon loses that phonon's energy, so the scattering at each momentum transfer Q maps the spectrum. For one mode of angular frequency ω and eigenvector e, the strength is |Σ b·exp(−Q·U·Q/2)·(Q·e)/√m|²·(n + 1)·ħ/(2ω). Σ runs over the primitive cell's N atoms, b is the natural element's coherent scattering length in pymatgen's table, U the atom's mean square displacement, m its mass and n the mode's occupation. The dynamical matrix is taken at Q with the atoms' positions in its phases, so e already holds the phase factor through which the atoms interfere. S(Q, E) is the sum of the strengths in an energy bin, averaged over the directions of Q, and divided by N and by the bin's width. Modes under 0.1 THz are left out.

### Polymorph S976

The phonons are the learned potential's, from a supercell of 3424 atoms. In each of 40 shells of Q, 0.25 1/Å thick, 100 vectors were drawn at random. The table gives S(Q, E) in thousandths of fm² per meV and atom, averaged over ranges of Q in 1/Å. Empty rows are skipped. Below the optical modes the scattering comes from few of the vectors, and is the least sure. Warming fills the low modes, but its thermal factor also weakens every one-phonon line, so the warm spectrum can lie under the cold one at high energies.

| Energy (meV) | 20 K, Q 0 to 2 | 20 K, Q 2 to 4 | 20 K, Q 4 to 6 | 20 K, Q 6 to 8 | 20 K, Q 8 to 10 | 300 K, Q 2 to 10 |
| --- | --- | --- | --- | --- | --- | --- |
| 0.0 to 2.4 | 0.0 | 2.7 | 0.5 | 1.7 | 3.3 | 18.0 |
| 2.4 to 4.8 | 0.1 | 1.9 | 2.3 | 7.0 | 15.6 | 37.7 |
| 4.8 to 7.2 | 0.1 | 2.6 | 6.6 | 12.3 | 24.6 | 46.2 |
| 7.2 to 9.6 | 0.5 | 11.7 | 22.1 | 42.7 | 72.5 | 111.1 |
| 9.6 to 12.0 | 0.5 | 10.6 | 20.8 | 42.0 | 68.2 | 88.8 |
| 12.0 to 14.4 | 0.5 | 10.3 | 21.7 | 42.8 | 74.8 | 79.3 |
| 14.4 to 16.8 | 0.7 | 12.6 | 28.3 | 60.8 | 92.6 | 92.7 |
| 16.8 to 19.2 | 0.4 | 6.7 | 14.2 | 29.8 | 45.0 | 41.3 |
| 19.2 to 21.6 | 0.4 | 4.3 | 10.1 | 20.6 | 30.4 | 26.0 |
| 21.6 to 24.0 | 0.3 | 3.4 | 7.6 | 15.3 | 23.0 | 18.2 |
| 24.0 to 26.4 | 0.8 | 6.5 | 17.8 | 32.7 | 48.8 | 36.6 |
| 26.4 to 28.8 | 0.6 | 5.5 | 15.7 | 27.3 | 42.4 | 29.9 |
| 28.8 to 31.2 | 0.7 | 8.5 | 23.1 | 40.4 | 58.8 | 41.3 |
| 31.2 to 33.6 | 0.8 | 8.9 | 24.2 | 44.8 | 63.5 | 43.0 |
| 33.6 to 36.0 | 0.7 | 7.3 | 18.2 | 36.2 | 50.9 | 33.1 |
| 36.0 to 38.4 | 0.4 | 7.1 | 20.9 | 35.6 | 52.8 | 33.0 |
| 38.4 to 40.8 | 1.0 | 15.3 | 40.6 | 71.2 | 107.5 | 64.8 |
| 40.8 to 43.2 | 0.9 | 12.7 | 32.9 | 57.9 | 87.1 | 51.6 |
| 43.2 to 45.6 | 1.1 | 13.7 | 37.7 | 65.2 | 97.7 | 56.9 |
| 45.6 to 48.0 | 1.0 | 10.5 | 27.9 | 49.9 | 73.2 | 42.2 |
| 48.0 to 50.4 | 0.8 | 7.3 | 19.9 | 38.3 | 56.3 | 31.3 |
| 50.4 to 52.8 | 1.5 | 13.0 | 35.7 | 61.9 | 92.0 | 51.5 |
| 52.8 to 55.2 | 1.4 | 10.3 | 24.7 | 47.8 | 70.5 | 38.4 |
| 55.2 to 57.6 | 1.8 | 9.1 | 23.2 | 41.8 | 66.0 | 34.6 |
| 57.6 to 60.0 | 1.4 | 7.9 | 20.2 | 37.7 | 57.0 | 30.0 |
| 60.0 to 62.4 | 1.1 | 7.6 | 18.6 | 35.0 | 51.0 | 27.3 |
| 62.4 to 64.8 | 1.0 | 6.7 | 16.9 | 30.2 | 47.0 | 24.3 |
| 64.8 to 67.2 | 0.9 | 5.4 | 15.4 | 25.8 | 39.8 | 20.7 |
| 67.2 to 69.6 | 1.6 | 7.8 | 22.5 | 39.0 | 59.1 | 30.7 |
| 69.6 to 72.0 | 0.8 | 4.0 | 9.9 | 19.5 | 29.3 | 14.8 |
| 72.0 to 74.4 | 1.2 | 5.4 | 13.8 | 25.3 | 36.6 | 19.1 |
| 74.4 to 76.8 | 0.5 | 2.5 | 5.8 | 11.0 | 17.5 | 8.6 |
| 76.8 to 79.2 | 1.1 | 3.7 | 10.6 | 20.7 | 31.3 | 15.4 |
| 79.2 to 81.6 | 1.2 | 4.0 | 10.9 | 18.5 | 29.2 | 14.5 |
| 81.6 to 84.0 | 0.8 | 2.8 | 7.6 | 14.5 | 24.0 | 11.3 |
| 84.0 to 86.4 | 0.7 | 2.3 | 5.9 | 11.7 | 18.1 | 8.8 |
| 86.4 to 88.8 | 0.7 | 2.4 | 6.2 | 11.4 | 18.3 | 8.8 |
| 88.8 to 91.2 | 0.6 | 2.1 | 5.5 | 10.6 | 17.1 | 8.1 |
| 91.2 to 93.6 | 0.0 | 0.3 | 0.4 | 0.8 | 1.4 | 0.7 |

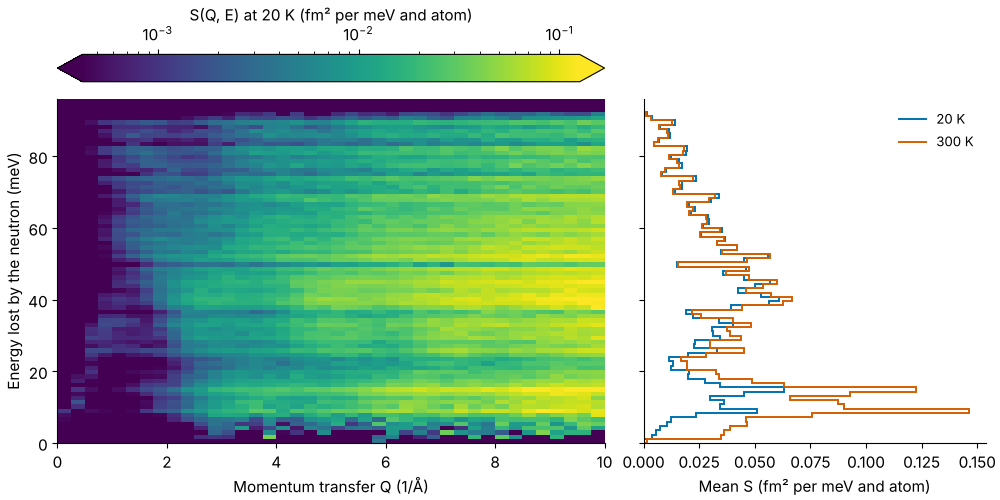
The coherent one-phonon scattering by a powder of S976 at 20 K (left, on a logarithmic scale), and its mean over Q from 2 to 10 1/Å at two temperatures (right). The speckle comes from sampling 100 vectors in each shell of Q.

These are the peaks of the mean spectrum at 20 K. A peak is a bin, 1.20 meV wide, that stands over three combined standard errors above the dip between it and any higher one. The search starts after the first bin that lies wholly above 0.1 THz, and at most the ten highest are listed.

| Energy (meV) | THz | S (fm² per meV and atom) | Standard error of S over ten batches of directions |
| --- | --- | --- | --- |
| 9.0 | 2.18 | 0.0511 | ±0.0009 |
| 15.0 | 3.63 | 0.0629 | ±0.0009 |
| 33.0 | 7.98 | 0.0400 | ±0.0008 |
| 40.2 | 9.72 | 0.0609 | ±0.0011 |
| 45.0 | 10.88 | 0.0570 | ±0.0007 |
| 48.6 | 11.75 | 0.0460 | ±0.0008 |
| 52.2 | 12.62 | 0.0560 | ±0.0010 |
| 54.6 | 13.20 | 0.0418 | ±0.0006 |
| 57.0 | 13.78 | 0.0368 | ±0.0007 |
| 59.4 | 14.36 | 0.0354 | ±0.0006 |

### Limits

The bars cover the sampling alone. Incoherent scattering, absorption, scattering by several phonons and the modes' widths are left out, as is which Q and E an instrument can reach. No separate long-range electric term is added to the phonons, so the splitting of longitudinal from transverse optical modes is missing at Γ and rough near it. Neutrons are strongly absorbed by natural In, and that absorption is left out. The potential has no spins, and magnetic scattering is left out.

## Powder patterns and thermal motion of polymorph S976

DFT here is VASP in r²SCAN+rVV10.

The phonons here are calculated in the learned interatomic potential that was used for the structure search.

A powder pattern is how a laboratory would recognise the phase. The lines' places follow from the cell by Bragg's law, λ = 2d sin θ, and their strengths from the structure factor F = Σ f·exp(−2π² g·U·g)·exp(2πi g·r), summed over the atoms. Here g is the reciprocal vector of length 1/d, r an atom's place, U its tensor of mean square displacements, and f its scattering strength. For X-rays f starts at the atomic number and falls with sin θ/λ, and for neutrons it's a fixed length, which doesn't grow with the atomic number. Both come from standard tables for neutral, natural atoms. The wavelength is set to λ = 1.5406 Å (copper Kα₁) throughout.

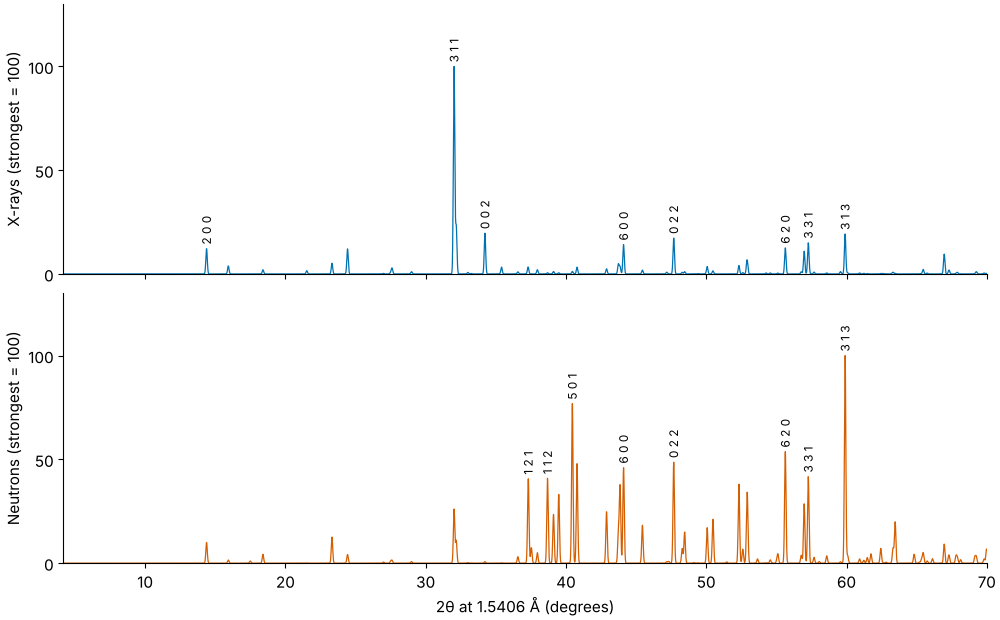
The calculated powder pattern of S976, for X-rays (top) and neutrons (bottom). Lines are given a full width of 0.12°, and some strong peaks are labelled, in the conventional cell of S976, by the reflection that adds the most at their top.

### Polymorph S976

DFT's static cell, in Pmn2_1, has a = 12.259, b = 5.540 and c = 5.221 Å, with α = 90.0°, β = 90.0° and γ = 90.0°. The thermal strain comes from the learned potential's phonons in twelve strained cells. To first order it is the elastic compliance times Σ E·γ/V, where E is a mode's energy with its zero-point part, γ its Grüneisen tensor and V the volume. At 300 K that gives 0.42%, 0.35% and 0.29% along a, b and c. The cell then has a = 12.310, b = 5.559 and c = 5.236 Å, with α = 90.0°, β = 90.0° and γ = 90.0°, which is 1.1% larger in volume. The fractional coordinates are left as DFT's.

#### Thermal motion

An atom of mass m has U = Σ E·e·e*/(m·ω²), averaged over the mesh's wave vectors and summed over the branches, where E is a mode's energy with its zero-point part and e the atom's part of its eigenvector. These come from the learned potential's harmonic phonons, on a mesh of 10×10×4. A finite mesh misses a little of the longest waves' motion. At 300 K the distinct sites have the following, in Å², with B = 8π²U for the mean.

| Element and Wyckoff letter | x | y | z | Least U | Middle | Greatest | Mean U | B |
| --- | --- | --- | --- | --- | --- | --- | --- | --- |
| O b | 0.8226 | 0.3878 | 0.1032 | 0.0039 | 0.0043 | 0.0061 | 0.0048 | 0.38 |
| O a | 0.5000 | 0.9012 | 0.5883 | 0.0040 | 0.0041 | 0.0058 | 0.0047 | 0.37 |
| O b | 0.8055 | 0.9338 | 0.2870 | 0.0041 | 0.0056 | 0.0070 | 0.0056 | 0.44 |
| O a | 0.5000 | 0.3867 | 0.8551 | 0.0042 | 0.0044 | 0.0070 | 0.0052 | 0.41 |
| O b | 0.3908 | 0.7427 | 0.1850 | 0.0038 | 0.0047 | 0.0057 | 0.0047 | 0.37 |
| O b | 0.8863 | 0.7880 | 0.7855 | 0.0037 | 0.0052 | 0.0065 | 0.0051 | 0.40 |
| Cr b | 0.3427 | 0.9494 | 0.4605 | 0.0028 | 0.0032 | 0.0037 | 0.0033 | 0.26 |
| In b | 0.1675 | 0.5482 | 0.4616 | 0.0032 | 0.0036 | 0.0050 | 0.0040 | 0.31 |
| Er a | 0.0000 | 0.9995 | 0.4889 | 0.0032 | 0.0037 | 0.0054 | 0.0041 | 0.33 |
| Er a | 0.0000 | 0.4909 | 0.9502 | 0.0034 | 0.0034 | 0.0036 | 0.0035 | 0.27 |

| T (K) | Mean U of O | Mean U of Cr | Mean U of In | Mean U of Er |
| --- | --- | --- | --- | --- |
| 0 | 0.0027 | 0.0013 | 0.0010 | 0.0009 |
| 100 | 0.0031 | 0.0016 | 0.0016 | 0.0015 |
| 200 | 0.0039 | 0.0024 | 0.0027 | 0.0026 |
| 300 | 0.0050 | 0.0033 | 0.0040 | 0.0038 |
| 400 | 0.0063 | 0.0042 | 0.0052 | 0.0050 |
| 600 | 0.0089 | 0.0061 | 0.0077 | 0.0075 |
| 900 | 0.0130 | 0.0091 | 0.0116 | 0.0111 |

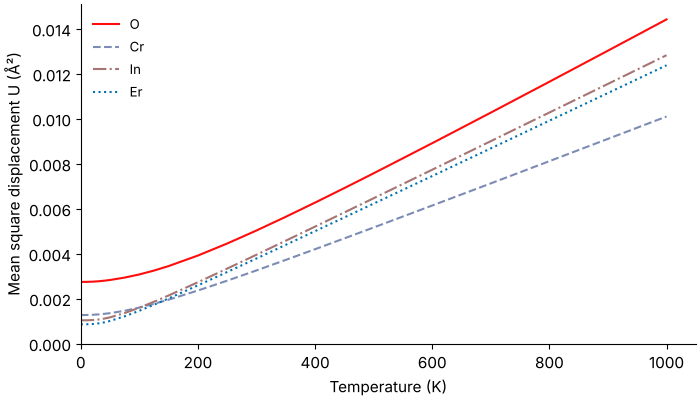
The harmonic mean square displacement along one direction in S976, averaged over directions and over each element's atoms. What remains at 0 K is zero-point motion.

#### The strongest X-ray line, worked through

For 3 1 1, d = 2.7926 Å, so 2θ = 32.02° and sin θ/λ = 0.1790 per Å. Each element's sum is over its atoms in the calculated cell of 32, and holds their phases and thermal factors.

| Element | f (electrons) | Sum, real part | Imaginary part |
| --- | --- | --- | --- |
| O | 5.98 | 5.223 | −1.181 |
| Cr | 18.99 | −3.595 | 0.911 |
| In | 40.88 | −3.671 | 0.904 |
| Er | 58.62 | −3.856 | 0.747 |

Adding f times each sum gives |F| = 423.1 electrons. The line's strength is |F|² times the number of equivalent reflections, 8, times the Lorentz and polarisation factor (1 + cos²2θ)/(sin²θ·cos θ) = 23.5. Neutrons have the same form without the factor 1 + cos²2θ.

#### Lines

From 2θ = 3.1° to 70°, 77 distinct reflections reach 1% of the strongest for X-rays or for neutrons. Reflections that overlap are listed apart.

| h k l | d (Å) | 2θ (°) | Equivalents | X-ray F (electrons) | X-ray strength (strongest = 100) | Neutron F (fm) | Neutron strength (strongest = 100) |
| --- | --- | --- | --- | --- | --- | --- | --- |
| 2 0 0 | 6.1550 | 14.38 | 2 | 128.2 | 12.2 | 16.2 | 10.0 |
| 0 1 0 | 5.5593 | 15.93 | 2 | 80.4 | 3.9 | 6.9 | 1.5 |
| 1 1 0 | 5.0666 | 17.49 | 4 | 0.6 | 0.0 | 4.4 | 1.0 |
| 1 0 1 | 4.8182 | 18.40 | 4 | 47.3 | 2.0 | 9.6 | 4.3 |
| 2 1 0 | 4.1256 | 21.52 | 4 | 49.4 | 1.6 | 1.7 | 0.1 |
| 0 1 1 | 3.8115 | 23.32 | 4 | 97.1 | 5.2 | 20.6 | 12.5 |
| 1 1 1 | 3.6410 | 24.43 | 8 | 110.4 | 12.1 | 8.8 | 4.1 |
| 3 0 1 | 3.2297 | 27.60 | 4 | 85.5 | 2.8 | 7.9 | 1.3 |
| 4 0 0 | 3.0775 | 28.99 | 2 | 79.4 | 1.1 | 8.8 | 0.7 |
| 3 1 1 | 2.7926 | 32.02 | 8 | 423.1 | 100.0 | 28.4 | 26.0 |
| 0 2 0 | 2.7797 | 32.18 | 2 | 405.2 | 22.7 | 36.8 | 10.8 |
| 0 0 2 | 2.6179 | 34.22 | 2 | 403.2 | 19.7 | 10.0 | 0.7 |
| 2 2 0 | 2.5333 | 35.40 | 4 | 121.8 | 3.3 | 3.4 | 0.2 |
| 0 2 1 | 2.4551 | 36.57 | 4 | 69.8 | 1.0 | 15.7 | 3.1 |
| 2 0 2 | 2.4091 | 37.30 | 4 | 120.2 | 2.9 | 25.3 | 7.8 |
| 1 2 1 | 2.4077 | 37.32 | 8 | 36.2 | 0.5 | 37.1 | 33.4 |
| 4 1 1 | 2.3944 | 37.53 | 8 | 10.6 | 0.0 | 17.6 | 7.4 |
| 0 1 2 | 2.3685 | 37.96 | 4 | 102.5 | 2.0 | 20.6 | 5.0 |
| 1 1 2 | 2.3258 | 38.68 | 8 | 39.5 | 0.6 | 42.4 | 40.9 |
| 3 2 0 | 2.3013 | 39.11 | 4 | 80.8 | 1.2 | 45.8 | 23.5 |
| 2 2 1 | 2.2804 | 39.48 | 8 | 40.0 | 0.6 | 38.8 | 33.1 |
| 5 0 1 | 2.2280 | 40.45 | 4 | 85.1 | 1.2 | 85.5 | 76.9 |
| 2 1 2 | 2.2105 | 40.79 | 8 | 100.0 | 3.3 | 48.1 | 47.9 |
| 3 2 1 | 2.1068 | 42.89 | 8 | 92.2 | 2.5 | 36.1 | 24.8 |
| 5 1 1 | 2.0681 | 43.74 | 8 | 129.6 | 4.7 | 28.2 | 14.5 |
| 4 2 0 | 2.0628 | 43.85 | 4 | 158.4 | 3.5 | 63.5 | 36.8 |
| 6 0 0 | 2.0517 | 44.10 | 2 | 448.3 | 13.9 | 92.9 | 39.0 |
| 3 1 2 | 2.0513 | 44.11 | 8 | 33.5 | 0.3 | 19.8 | 7.1 |
| 4 0 2 | 1.9940 | 45.45 | 4 | 119.4 | 1.8 | 46.1 | 18.2 |
| 0 2 2 | 1.9058 | 47.68 | 4 | 387.0 | 17.3 | 78.5 | 48.6 |
| 1 2 2 | 1.8833 | 48.29 | 8 | 59.1 | 0.8 | 21.3 | 7.0 |
| 4 1 2 | 1.8770 | 48.46 | 8 | 70.0 | 1.1 | 31.2 | 15.0 |
| 2 2 2 | 1.8205 | 50.06 | 8 | 132.0 | 3.6 | 34.2 | 17.1 |
| 6 1 1 | 1.8066 | 50.48 | 8 | 86.2 | 1.5 | 38.4 | 21.2 |
| 0 3 1 | 1.7469 | 52.33 | 4 | 209.2 | 4.1 | 75.0 | 38.1 |
| 5 2 1 | 1.7385 | 52.60 | 8 | 59.1 | 0.6 | 22.4 | 6.7 |
| 1 3 1 | 1.7296 | 52.89 | 8 | 144.1 | 3.8 | 33.7 | 15.1 |
| 3 2 2 | 1.7284 | 52.93 | 8 | 134.6 | 3.3 | 34.5 | 15.8 |
| 1 0 3 | 1.7280 | 52.95 | 4 | 53.5 | 0.3 | 30.9 | 6.3 |
| 5 1 2 | 1.7069 | 53.65 | 8 | 7.0 | 0.0 | 12.5 | 2.0 |
| 2 3 1 | 1.6805 | 54.56 | 8 | 53.3 | 0.5 | 11.2 | 1.6 |
| 7 0 1 | 1.6670 | 55.04 | 4 | 27.9 | 0.1 | 15.6 | 1.5 |
| 0 1 3 | 1.6652 | 55.11 | 4 | 66.6 | 0.4 | 24.8 | 3.8 |
| 6 2 0 | 1.6507 | 55.63 | 4 | 372.0 | 11.3 | 90.6 | 50.3 |
| 1 1 3 | 1.6501 | 55.65 | 8 | 93.9 | 1.4 | 17.3 | 3.7 |
| 4 2 2 | 1.6203 | 56.77 | 8 | 82.2 | 1.1 | 17.9 | 3.8 |
| 6 0 2 | 1.6148 | 56.98 | 4 | 377.7 | 11.0 | 69.6 | 28.6 |
| 2 1 3 | 1.6074 | 57.27 | 8 | 13.4 | 0.0 | 9.6 | 1.1 |
| 3 3 1 | 1.6073 | 57.27 | 8 | 307.8 | 14.4 | 58.4 | 40.0 |
| 3 0 3 | 1.6061 | 57.32 | 4 | 110.2 | 0.9 | 13.3 | 1.0 |
| 7 1 1 | 1.5968 | 57.68 | 8 | 77.7 | 0.9 | 15.6 | 2.8 |
| 6 2 1 | 1.5743 | 58.59 | 8 | 58.4 | 0.5 | 17.6 | 3.5 |
| 6 1 2 | 1.5507 | 59.57 | 8 | 90.4 | 1.1 | 7.7 | 0.7 |
| 3 1 3 | 1.5430 | 59.90 | 8 | 374.2 | 19.3 | 95.6 | 100.0 |
| 8 0 0 | 1.5387 | 60.08 | 2 | 127.1 | 0.6 | 37.0 | 3.7 |
| 4 3 1 | 1.5192 | 60.93 | 8 | 60.6 | 0.5 | 13.8 | 2.0 |
| 0 3 2 | 1.5125 | 61.23 | 4 | 69.1 | 0.3 | 16.2 | 1.4 |
| 5 2 2 | 1.5070 | 61.48 | 8 | 38.7 | 0.2 | 16.0 | 2.7 |
| 1 3 2 | 1.5012 | 61.74 | 8 | 9.1 | 0.0 | 20.8 | 4.5 |
| 7 2 0 | 1.4861 | 62.44 | 4 | 65.7 | 0.3 | 37.2 | 7.1 |
| 1 2 3 | 1.4675 | 63.32 | 8 | 75.0 | 0.7 | 26.1 | 6.9 |
| 4 1 3 | 1.4645 | 63.47 | 8 | 47.8 | 0.3 | 44.5 | 19.8 |
| 2 2 3 | 1.4372 | 64.82 | 8 | 19.5 | 0.0 | 21.0 | 4.3 |
| 8 1 1 | 1.4269 | 65.35 | 8 | 22.0 | 0.1 | 14.0 | 1.9 |
| 5 3 1 | 1.4247 | 65.46 | 8 | 131.5 | 2.0 | 21.2 | 4.3 |
| 3 3 2 | 1.4192 | 65.75 | 8 | 59.8 | 0.4 | 10.5 | 1.1 |
| 7 1 2 | 1.4119 | 66.13 | 8 | 8.1 | 0.0 | 15.1 | 2.2 |
| 6 2 2 | 1.3963 | 66.96 | 8 | 297.8 | 9.6 | 31.4 | 9.2 |
| 3 2 3 | 1.3906 | 67.27 | 8 | 77.9 | 0.6 | 14.6 | 2.0 |
| 0 4 0 | 1.3898 | 67.32 | 2 | 229.5 | 1.4 | 31.9 | 2.3 |
| 1 4 0 | 1.3811 | 67.80 | 4 | 69.6 | 0.3 | 27.3 | 3.4 |
| 5 1 3 | 1.3793 | 67.90 | 8 | 84.7 | 0.8 | 17.1 | 2.7 |
| 6 3 0 | 1.3752 | 68.13 | 4 | 32.5 | 0.1 | 19.2 | 1.7 |
| 4 3 2 | 1.3574 | 69.15 | 8 | 29.8 | 0.1 | 18.3 | 3.0 |
| 2 4 0 | 1.3557 | 69.25 | 4 | 148.4 | 1.1 | 26.4 | 3.1 |
| 8 2 0 | 1.3462 | 69.81 | 4 | 95.9 | 0.5 | 21.2 | 2.0 |
| 0 4 1 | 1.3433 | 69.98 | 4 | 73.7 | 0.3 | 39.4 | 6.8 |

### Limits

Texture, absorption, anomalous scattering and diffuse scattering are left out. The neutron pattern is the nuclei's alone, with no magnetic lines. Neutrons are strongly absorbed by natural In, and that absorption is left out. No separate long-range electric term is added to the phonons, so the splitting of longitudinal from transverse optical modes is missing at Γ and rough near it.

## Local structure and the atoms' vibrations of polymorph S976

The phonons here are calculated in the learned interatomic potential that was used for the structure search.

Total scattering and X-ray absorption fine structure see distances between atoms, blurred by vibration. Neighbours tend to move together, so the blur is less than their separate motions would give. For two atoms joined by the unit vector d, the mean square relative displacement is σ² = d·U₁·d + d·U₂·d − 2⟨(d·u₁)(d·u₂)⟩, where U is an atom's own mean square displacement and the last term is summed over all the phonons with their phases.

### Polymorph S976

The phonons are the learned potential's, from a supercell of 3424 atoms and a mesh of 10×10×4 wave vectors. Distances are those of its static structure, with no thermal expansion.

#### Near contacts

Each row is a set of contacts that symmetry makes equal, in the first shell of its two elements. Two elements are listed if their shortest distance is within 1.25 times the larger of their nearest-neighbour distances. A shell ends at the widest gap in their distances that begins within 1.35 times the shortest. σ² is in Å². The last column is the share of the two atoms' separate motion at 300 K that their moving together removes.

| Pair | Length (Å) | In the primitive cell | σ² at 20 K | σ² at 100 K | σ² at 200 K | σ² at 300 K | σ² at 450 K | σ² at 600 K | Correlation |
| --- | --- | --- | --- | --- | --- | --- | --- | --- | --- |
| Cr–O | 1.798 | 4 | 0.0023 | 0.0023 | 0.0024 | 0.0027 | 0.0033 | 0.0041 | 60% |
| Cr–O | 1.873 | 4 | 0.0029 | 0.0030 | 0.0034 | 0.0040 | 0.0053 | 0.0066 | 47% |
| Cr–O | 1.947 | 4 | 0.0030 | 0.0031 | 0.0035 | 0.0041 | 0.0054 | 0.0068 | 43% |
| Cr–O | 2.029 | 4 | 0.0031 | 0.0032 | 0.0037 | 0.0044 | 0.0059 | 0.0074 | 39% |
| Cr–O | 2.046 | 4 | 0.0036 | 0.0038 | 0.0045 | 0.0056 | 0.0075 | 0.0096 | 30% |
| Cr–O | 2.053 | 4 | 0.0038 | 0.0040 | 0.0049 | 0.0061 | 0.0084 | 0.0107 | 26% |
| In–O | 2.064 | 4 | 0.0023 | 0.0023 | 0.0025 | 0.0028 | 0.0036 | 0.0044 | 62% |
| In–O | 2.071 | 4 | 0.0023 | 0.0023 | 0.0026 | 0.0030 | 0.0038 | 0.0047 | 62% |
| In–O | 2.103 | 4 | 0.0025 | 0.0026 | 0.0030 | 0.0036 | 0.0047 | 0.0059 | 57% |
| In–O | 2.154 | 4 | 0.0027 | 0.0028 | 0.0032 | 0.0039 | 0.0052 | 0.0066 | 51% |
| In–O | 2.261 | 4 | 0.0032 | 0.0035 | 0.0045 | 0.0058 | 0.0080 | 0.0103 | 30% |
| In–O | 2.346 | 4 | 0.0040 | 0.0046 | 0.0063 | 0.0085 | 0.0120 | 0.0156 | 17% |
| Er–O | 2.175 | 2 | 0.0024 | 0.0025 | 0.0028 | 0.0033 | 0.0043 | 0.0054 | 57% |
| Er–O | 2.221 | 4 | 0.0026 | 0.0027 | 0.0032 | 0.0039 | 0.0051 | 0.0065 | 56% |
| Er–O | 2.236 | 2 | 0.0028 | 0.0029 | 0.0034 | 0.0041 | 0.0055 | 0.0070 | 52% |
| Er–O | 2.260 | 2 | 0.0029 | 0.0029 | 0.0034 | 0.0042 | 0.0056 | 0.0071 | 50% |
| Er–O | 2.299 | 2 | 0.0030 | 0.0031 | 0.0038 | 0.0048 | 0.0065 | 0.0083 | 42% |
| Er–O | 2.323 | 4 | 0.0032 | 0.0033 | 0.0040 | 0.0051 | 0.0069 | 0.0089 | 42% |
| Er–O | 2.329 | 4 | 0.0030 | 0.0032 | 0.0039 | 0.0049 | 0.0067 | 0.0086 | 38% |
| Er–O | 2.392 | 4 | 0.0032 | 0.0035 | 0.0044 | 0.0056 | 0.0078 | 0.0100 | 31% |
| Er–O | 2.393 | 4 | 0.0038 | 0.0042 | 0.0055 | 0.0072 | 0.0101 | 0.0132 | 32% |
| Er–O | 2.616 | 4 | 0.0044 | 0.0056 | 0.0082 | 0.0113 | 0.0163 | 0.0214 | 0% |

Where a shell is narrow, a measurement sees its thermal σ² and the static variance of its lengths added together. By kind, and split at any gap of over 0.2 Å, these are:

| Pair | Contacts in the primitive cell | Mean length (Å) | Static variance (Å²) | Thermal σ² at 20 K (Å²) | At 300 K | Range of lengths (Å) | Range of σ² at 300 K |
| --- | --- | --- | --- | --- | --- | --- | --- |
| Cr–O | 24 | 1.958 | 0.0091 | 0.0031 | 0.0045 | 1.798 to 2.053 | 0.0027 to 0.0061 |
| In–O | 24 | 2.166 | 0.0108 | 0.0028 | 0.0046 | 2.064 to 2.346 | 0.0028 to 0.0085 |
| Er–O from 2.17 Å | 28 | 2.306 | 0.0050 | 0.0030 | 0.0050 | 2.175 to 2.393 | 0.0033 to 0.0072 |
| Er–O from 2.62 Å | 4 | 2.616 | 0.0000 | 0.0044 | 0.0113 | 2.616 to 2.616 | 0.0113 to 0.0113 |

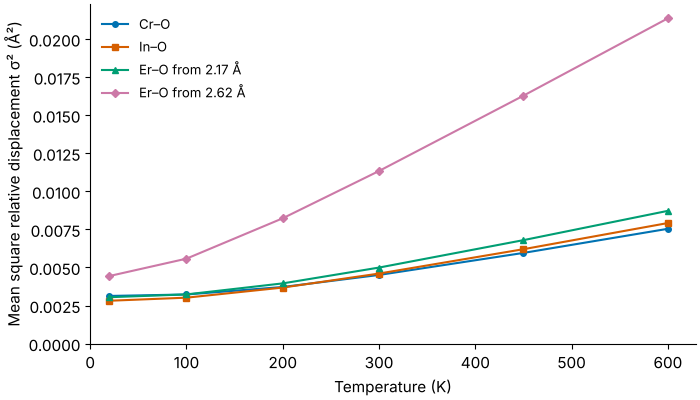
The mean σ² of each kind of near contact in S976. A stiff bond has a small value that rises slowly.

#### Pair distribution

Every pair within 13.5 Å adds a Gaussian of variance σ² at its distance. With ρᵢⱼ(r) the pairs of two elements per Å and per atom, each counted from both of its atoms, ρ the atoms per Å³ and w an element's weight, G(r) = Σ wᵢ·wⱼ·ρᵢⱼ(r)/(⟨w⟩²·r) − 4πr·ρ. Here ρ = 1/11.106. For X-rays w is taken as the atomic number, and for neutrons it is the natural element's scattering length in pymatgen's table. At 300 K, in 1/Å²:

| r (Å) | X-rays | neutrons |
| --- | --- | --- |
| 1.20 | −1.36 | −1.36 |
| 1.30 | −1.47 | −1.47 |
| 1.40 | −1.58 | −1.58 |
| 1.50 | −1.70 | −1.70 |
| 1.60 | −1.81 | −1.81 |
| 1.70 | −1.84 | −1.77 |
| 1.80 | −1.44 | −0.96 |
| 1.90 | −1.44 | −0.87 |
| 2.00 | −0.53 | 0.21 |
| 2.10 | 0.74 | 1.31 |
| 2.20 | 0.82 | 1.68 |
| 2.30 | 1.17 | 2.35 |
| 2.40 | −0.24 | 0.97 |
| 2.50 | −1.95 | −1.01 |
| 2.60 | −2.27 | −0.21 |
| 2.70 | −2.28 | 1.67 |
| 2.80 | −2.55 | 1.65 |
| 2.90 | −2.70 | 1.51 |
| 3.00 | −2.19 | 0.13 |
| 3.10 | 1.27 | −0.34 |
| 3.20 | 2.83 | −0.29 |
| 3.30 | 6.23 | −0.09 |
| 3.40 | 4.30 | −0.30 |
| 3.50 | −0.54 | −1.08 |
| 3.60 | 2.53 | −0.69 |
| 3.70 | 4.38 | 0.17 |
| 3.80 | 2.68 | 0.01 |
| 3.90 | 1.63 | −1.42 |
| 4.00 | 1.40 | −1.50 |
| 4.10 | 0.83 | −0.58 |
| 4.20 | −1.06 | 0.11 |
| 4.30 | −2.53 | −0.35 |
| 4.40 | −2.81 | −0.35 |
| 4.50 | −2.36 | 0.28 |
| 4.60 | −2.03 | 0.92 |
| 4.70 | −2.55 | 0.07 |
| 4.80 | −2.80 | −0.62 |
| 4.90 | −2.58 | −0.10 |
| 5.00 | −3.02 | −0.40 |
| 5.10 | −2.63 | 0.05 |
| 5.20 | 0.34 | 2.53 |
| 5.30 | 0.62 | 2.59 |
| 5.40 | 0.40 | 1.33 |
| 5.50 | 4.65 | 2.30 |
| 5.60 | 3.09 | 1.28 |
| 5.70 | −0.60 | −0.76 |
| 5.80 | −1.65 | −1.72 |
| 5.90 | −3.06 | −2.51 |
| 6.00 | −1.45 | −2.53 |
| 6.10 | 0.59 | −2.21 |
| 6.20 | 1.55 | −1.86 |
| 6.30 | 1.10 | −1.43 |
| 6.40 | −0.50 | −0.30 |
| 6.50 | 1.98 | 0.97 |
| 6.60 | 9.11 | 1.93 |
| 6.70 | 11.74 | 2.11 |
| 6.80 | 3.09 | 0.66 |
| 6.90 | −1.97 | 0.22 |
| 7.00 | −2.19 | 1.34 |
| 7.10 | −1.91 | 1.53 |
| 7.20 | −3.18 | 0.29 |
| 7.30 | −4.51 | −0.97 |
| 7.40 | −5.29 | −1.67 |
| 7.50 | −4.52 | −1.29 |
| 7.60 | −1.00 | 0.25 |
| 7.70 | −1.53 | 0.67 |
| 7.80 | −3.47 | 0.77 |
| 7.90 | −3.61 | 0.58 |
| 8.00 | −2.88 | −0.18 |

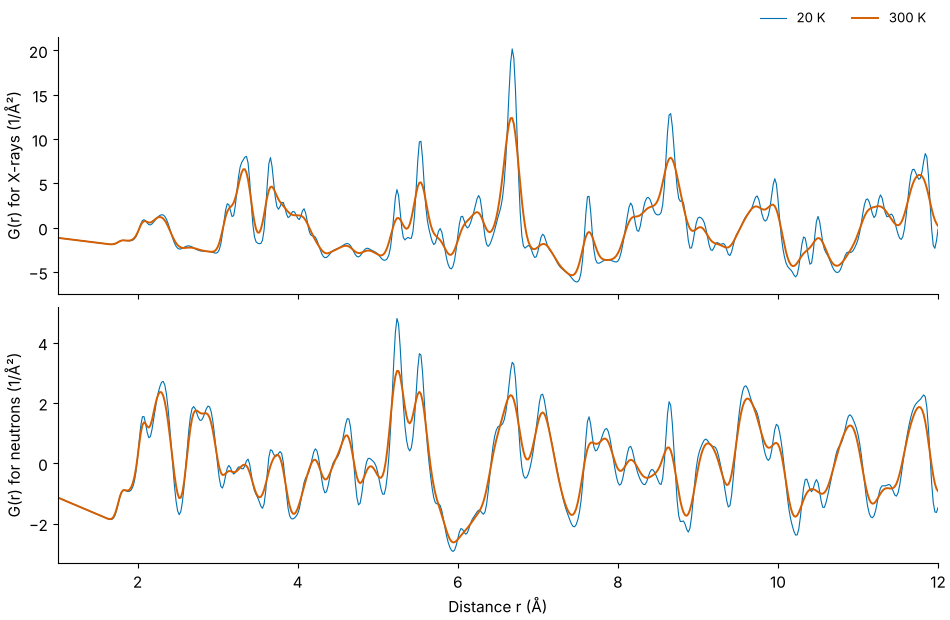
The reduced pair distribution function of S976 at 20 and 300 K, weighted for X-rays and for neutrons. The peaks' widths come from harmonic vibration alone, with no instrument's blur.

#### Kinetic energies and isotopes

An atom's kinetic energy K is half of its share of every mode's energy, and its mean force constant is its mass times its mean square angular frequency. K exceeds the classical 3kT/2 by an amount that, when hot, goes as the force constant over the mass, so among one element's sites the stiffest draws the heavy isotopes most. Modes too soft to count elsewhere are given their classical energy here. For a nominal isotope one unit heavier than the element's mean mass m, whether or not it has one, ln β = (K/kT − 3/2)/(m + 1), to first order in the mass. For the first site below at 300 K that is (55.655/25.852 − 1.5)/(16.00 + 1) = 38.41×10⁻³. Between two phases at equilibrium the difference of their 1000 ln β is the vibrational part of the fractionation, per thousand. In the heaviest elements the nucleus's size matters more.

| Element | Atoms | Nearest neighbour (Å) | K at 20 K (meV) | K at 300 K | K at 600 K | Force constant (N/m) | 1000 ln β at 300 K | At 600 K |
| --- | --- | --- | --- | --- | --- | --- | --- | --- |
| O | 4 | 2.029 | 44.713 | 55.655 | 86.695 | 239 | 38.41 | 10.40 |
| O | 2 | 2.046 | 42.111 | 53.646 | 85.512 | 207 | 33.83 | 9.05 |
| O | 4 | 1.873 | 36.776 | 50.599 | 83.834 | 163 | 26.90 | 7.14 |
| O | 2 | 2.154 | 41.058 | 53.025 | 85.167 | 198 | 32.42 | 8.66 |
| O | 4 | 1.947 | 44.530 | 55.314 | 86.474 | 233 | 37.63 | 10.15 |
| O | 4 | 1.798 | 41.021 | 53.427 | 85.475 | 207 | 33.33 | 9.01 |
| Cr | 4 | 1.798 | 29.652 | 47.120 | 81.959 | 370 | 6.09 | 1.61 |
| In | 4 | 2.064 | 16.555 | 41.764 | 79.103 | 285 | 1.00 | 0.26 |
| Er | 2 | 2.175 | 13.108 | 40.692 | 78.538 | 263 | 0.44 | 0.11 |
| Er | 2 | 2.236 | 13.605 | 40.694 | 78.533 | 261 | 0.44 | 0.11 |

### Limits

The motion is harmonic, so the peaks are symmetric. These values have no error bar of their own. The potential has no spins, so magnetic order, its heat capacity and its coupling to the lattice are left out. No separate long-range electric term is added to the phonons, so the splitting of longitudinal from transverse optical modes is missing at Γ and rough near it. Neutrons are strongly absorbed by natural In, and that absorption is left out.

## Molecular dynamics of ErCrInO5, polymorph S976

Classical molecular dynamics in a learned interatomic potential, by velocity Verlet with stochastic rescaling of the velocities and of the cell, which sample the constant-temperature, constant-pressure ensemble. It asks whether the structure survives heat, where it melts, and how its atoms move. The nuclei are classical, which overstates the heat capacity and the expansion of light or stiffly bound atoms near room temperature, and understates their motion. The potential has no explicit electrons or spins. The runs last tens of picoseconds in small boxes, so surviving them shows that nothing happens quickly, and says nothing of slow decomposition.

### The box

Relaxed again in the learned potential, the cell has 32 atoms, with a = 5.243, b = 5.542 and c = 12.232 Å, α = 90.0°, β = 90.0° and γ = 90.0°. Its volume is 11.105 Å³ per atom, 0.2% more than in r²SCAN+rVV10. This is the smallest cell with its shortest edges, and all directions below refer to it.

| Atom | Element | x | y | z |
| --- | --- | --- | --- | --- |
| 1 | O | 0.8961 | 0.6119 | 0.1778 |
| 2 | O | 0.3961 | 0.3881 | 0.3222 |
| 3 | O | 0.3961 | 0.3881 | 0.6778 |
| 4 | O | 0.8961 | 0.6119 | 0.8222 |
| 5 | O | 0.4137 | 0.0988 | 0.5000 |
| 6 | O | 0.9137 | 0.9012 | 0.0000 |
| 7 | O | 0.7134 | 0.0670 | 0.1932 |
| 8 | O | 0.7134 | 0.0670 | 0.8068 |
| 9 | O | 0.2134 | 0.9330 | 0.6932 |
| 10 | O | 0.2134 | 0.9330 | 0.3068 |
| 11 | O | 0.1425 | 0.6127 | 0.5000 |
| 12 | O | 0.6425 | 0.3873 | 0.0000 |
| 13 | O | 0.8146 | 0.2600 | 0.6098 |
| 14 | O | 0.8146 | 0.2600 | 0.3902 |
| 15 | O | 0.3146 | 0.7400 | 0.1098 |
| 16 | O | 0.3146 | 0.7400 | 0.8902 |
| 17 | O | 0.2161 | 0.2100 | 0.1143 |
| 18 | O | 0.7161 | 0.7900 | 0.3857 |
| 19 | O | 0.7161 | 0.7900 | 0.6143 |
| 20 | O | 0.2161 | 0.2100 | 0.8857 |
| 21 | Cr | 0.5377 | 0.0505 | 0.6570 |
| 22 | Cr | 0.0377 | 0.9495 | 0.8430 |
| 23 | Cr | 0.0377 | 0.9495 | 0.1570 |
| 24 | Cr | 0.5377 | 0.0505 | 0.3430 |
| 25 | In | 0.5393 | 0.4530 | 0.8322 |
| 26 | In | 0.0393 | 0.5470 | 0.6678 |
| 27 | In | 0.0393 | 0.5470 | 0.3322 |
| 28 | In | 0.5393 | 0.4530 | 0.1678 |
| 29 | Er | 0.5118 | 0.9988 | 0.0000 |
| 30 | Er | 0.0118 | 0.0012 | 0.5000 |
| 31 | Er | 0.0499 | 0.5069 | 0.0000 |
| 32 | Er | 0.5499 | 0.4931 | 0.5000 |

It was repeated 3×3×1 times, which gives 288 atoms and a box 12.2 Å wide at its narrowest. The time step was 2 fs, set by the lightest atom.

### Heating until it flows

Three independent runs began at 100 K and were heated at 20 K/ps at zero pressure, with the cell free to change size and shape. The first run's table has every element. Each row is a mean over 2 ps. An element's order is the projection of its 20 strongest Bragg amplitudes on those of the crystal at rest, Re Σ F(hkl) F₀(hkl)* / Σ |F₀(hkl)|². Vibration lowers it gently, and melting takes it to 0. Its move is the mean squared shift, in Å², of its atoms' mean positions since two rows before. The order counts as lost from where its mean over the atoms stays under 0.25, which sliding layers or turning groups can bring about too. The box flows from where every element's move stays over 1.5 Å².

| T (K) | Enthalpy (meV/atom) | V (Å³/atom) | O order | Cr order | In order | Er order | Mean order | O move | Cr move | In move | Er move |
| --- | --- | --- | --- | --- | --- | --- | --- | --- | --- | --- | --- |
| 120 | 0.0 | 11.135 | 1.00 | 1.00 | 1.00 | 1.00 | 1.00 | 0.00 | 0.00 | 0.00 | 0.00 |
| 160 | 9.4 | 11.156 | 0.99 | 1.00 | 1.00 | 1.00 | 0.99 | 0.00 | 0.00 | 0.00 | 0.00 |
| 200 | 19.4 | 11.168 | 0.99 | 1.00 | 0.99 | 0.99 | 0.99 | 0.00 | 0.00 | 0.00 | 0.00 |
| 240 | 30.5 | 11.178 | 0.99 | 0.99 | 0.99 | 0.99 | 0.99 | 0.00 | 0.00 | 0.00 | 0.00 |
| 280 | 41.8 | 11.198 | 0.99 | 0.99 | 0.99 | 0.99 | 0.99 | 0.00 | 0.00 | 0.00 | 0.00 |
| 320 | 53.5 | 11.212 | 0.98 | 0.99 | 0.99 | 0.99 | 0.99 | 0.00 | 0.00 | 0.00 | 0.00 |
| 360 | 59.9 | 11.236 | 0.98 | 0.99 | 0.99 | 0.99 | 0.99 | 0.00 | 0.00 | 0.00 | 0.00 |
| 400 | 72.8 | 11.237 | 0.98 | 0.99 | 0.99 | 0.99 | 0.98 | 0.00 | 0.00 | 0.00 | 0.00 |
| 440 | 87.6 | 11.240 | 0.98 | 0.99 | 0.99 | 0.99 | 0.98 | 0.00 | 0.00 | 0.00 | 0.00 |
| 480 | 99.2 | 11.275 | 0.98 | 0.98 | 0.98 | 0.98 | 0.98 | 0.00 | 0.00 | 0.00 | 0.00 |
| 520 | 107.3 | 11.280 | 0.97 | 0.98 | 0.99 | 0.98 | 0.98 | 0.00 | 0.00 | 0.00 | 0.00 |
| 560 | 115.7 | 11.287 | 0.97 | 0.98 | 0.98 | 0.98 | 0.98 | 0.00 | 0.00 | 0.00 | 0.00 |
| 600 | 127.5 | 11.321 | 0.97 | 0.98 | 0.98 | 0.98 | 0.97 | 0.00 | 0.00 | 0.00 | 0.00 |
| 640 | 140.8 | 11.329 | 0.97 | 0.98 | 0.98 | 0.98 | 0.97 | 0.00 | 0.00 | 0.00 | 0.00 |
| 680 | 152.5 | 11.373 | 0.97 | 0.97 | 0.98 | 0.98 | 0.97 | 0.00 | 0.00 | 0.00 | 0.00 |
| 720 | 160.3 | 11.368 | 0.96 | 0.97 | 0.98 | 0.98 | 0.97 | 0.00 | 0.00 | 0.00 | 0.00 |
| 760 | 172.4 | 11.422 | 0.96 | 0.97 | 0.97 | 0.98 | 0.96 | 0.00 | 0.00 | 0.00 | 0.00 |
| 800 | 183.2 | 11.422 | 0.96 | 0.97 | 0.97 | 0.97 | 0.96 | 0.00 | 0.00 | 0.00 | 0.00 |
| 840 | 205.0 | 11.445 | 0.95 | 0.96 | 0.97 | 0.97 | 0.96 | 0.00 | 0.00 | 0.00 | 0.00 |
| 880 | 200.9 | 11.442 | 0.95 | 0.96 | 0.97 | 0.97 | 0.96 | 0.00 | 0.00 | 0.00 | 0.00 |
| 920 | 209.1 | 11.451 | 0.95 | 0.96 | 0.97 | 0.97 | 0.96 | 0.00 | 0.00 | 0.00 | 0.00 |
| 960 | 233.3 | 11.500 | 0.94 | 0.95 | 0.97 | 0.97 | 0.95 | 0.00 | 0.00 | 0.00 | 0.00 |
| 1000 | 240.3 | 11.490 | 0.94 | 0.96 | 0.97 | 0.97 | 0.95 | 0.00 | 0.00 | 0.00 | 0.00 |
| 1040 | 254.8 | 11.542 | 0.94 | 0.95 | 0.97 | 0.96 | 0.95 | 0.00 | 0.00 | 0.00 | 0.00 |
| 1080 | 256.4 | 11.537 | 0.94 | 0.95 | 0.97 | 0.96 | 0.95 | 0.00 | 0.00 | 0.00 | 0.00 |
| 1120 | 266.0 | 11.567 | 0.94 | 0.95 | 0.96 | 0.96 | 0.94 | 0.00 | 0.00 | 0.00 | 0.00 |
| 1160 | 288.4 | 11.617 | 0.93 | 0.94 | 0.96 | 0.96 | 0.94 | 0.00 | 0.00 | 0.00 | 0.00 |
| 1200 | 301.3 | 11.618 | 0.92 | 0.94 | 0.96 | 0.95 | 0.93 | 0.00 | 0.00 | 0.00 | 0.00 |
| 1240 | 302.1 | 11.635 | 0.93 | 0.94 | 0.96 | 0.96 | 0.94 | 0.00 | 0.00 | 0.00 | 0.00 |
| 1280 | 312.5 | 11.671 | 0.92 | 0.94 | 0.95 | 0.96 | 0.93 | 0.00 | 0.00 | 0.00 | 0.00 |
| 1320 | 328.9 | 11.702 | 0.92 | 0.93 | 0.94 | 0.95 | 0.93 | 0.00 | 0.00 | 0.01 | 0.00 |
| 1360 | 356.9 | 11.724 | 0.91 | 0.93 | 0.94 | 0.95 | 0.92 | 0.00 | 0.00 | 0.02 | 0.00 |
| 1400 | 355.1 | 11.738 | 0.91 | 0.92 | 0.92 | 0.95 | 0.92 | 0.00 | 0.00 | 0.05 | 0.00 |
| 1440 | 362.0 | 11.764 | 0.91 | 0.92 | 0.90 | 0.94 | 0.91 | 0.00 | 0.01 | 0.08 | 0.00 |
| 1480 | 379.7 | 11.784 | 0.90 | 0.92 | 0.94 | 0.94 | 0.91 | 0.00 | 0.00 | 0.05 | 0.00 |
| 1520 | 382.4 | 11.784 | 0.90 | 0.92 | 0.93 | 0.94 | 0.91 | 0.00 | 0.01 | 0.09 | 0.00 |
| 1560 | 414.8 | 11.803 | 0.89 | 0.90 | 0.93 | 0.94 | 0.90 | 0.00 | 0.00 | 0.02 | 0.00 |
| 1600 | 421.8 | 11.821 | 0.89 | 0.90 | 0.91 | 0.93 | 0.90 | 0.00 | 0.00 | 0.04 | 0.00 |
| 1640 | 439.0 | 11.875 | 0.89 | 0.91 | 0.90 | 0.92 | 0.90 | 0.01 | 0.01 | 0.04 | 0.00 |
| 1680 | 435.0 | 11.846 | 0.89 | 0.91 | 0.93 | 0.94 | 0.90 | 0.00 | 0.00 | 0.02 | 0.00 |
| 1720 | 453.2 | 11.955 | 0.88 | 0.89 | 0.90 | 0.93 | 0.89 | 0.01 | 0.01 | 0.04 | 0.00 |
| 1760 | 485.1 | 12.033 | 0.87 | 0.89 | 0.85 | 0.92 | 0.87 | 0.01 | 0.01 | 0.09 | 0.01 |
| 1800 | 484.2 | 11.984 | 0.87 | 0.89 | 0.89 | 0.92 | 0.88 | 0.01 | 0.01 | 0.04 | 0.00 |
| 1840 | 513.6 | 12.128 | 0.85 | 0.88 | 0.86 | 0.92 | 0.87 | 0.01 | 0.01 | 0.14 | 0.01 |
| 1880 | 511.4 | 12.035 | 0.85 | 0.90 | 0.90 | 0.92 | 0.87 | 0.01 | 0.01 | 0.04 | 0.00 |
| 1920 | 527.3 | 12.090 | 0.84 | 0.87 | 0.84 | 0.90 | 0.85 | 0.01 | 0.01 | 0.10 | 0.01 |
| 1960 | 539.3 | 12.123 | 0.84 | 0.88 | 0.88 | 0.91 | 0.86 | 0.01 | 0.01 | 0.04 | 0.00 |
| 2000 | 551.3 | 12.114 | 0.84 | 0.88 | 0.89 | 0.91 | 0.86 | 0.01 | 0.01 | 0.08 | 0.01 |
| 2040 | 553.9 | 12.189 | 0.83 | 0.85 | 0.85 | 0.90 | 0.85 | 0.01 | 0.01 | 0.07 | 0.01 |
| 2080 | 569.7 | 12.169 | 0.83 | 0.86 | 0.86 | 0.90 | 0.85 | 0.01 | 0.01 | 0.03 | 0.01 |
| 2120 | 603.1 | 12.321 | 0.81 | 0.84 | 0.83 | 0.89 | 0.83 | 0.01 | 0.02 | 0.10 | 0.01 |
| 2160 | 625.6 | 12.287 | 0.80 | 0.84 | 0.82 | 0.88 | 0.82 | 0.01 | 0.02 | 0.08 | 0.01 |
| 2200 | 645.7 | 12.526 | 0.76 | 0.79 | 0.74 | 0.86 | 0.78 | 0.04 | 0.09 | 0.21 | 0.03 |
| 2240 | 643.7 | 12.565 | 0.71 | 0.76 | 0.70 | 0.83 | 0.73 | 0.04 | 0.17 | 0.19 | 0.04 |
| 2280 | 656.6 | 12.428 | 0.78 | 0.77 | 0.79 | 0.85 | 0.79 | 0.05 | 0.11 | 0.24 | 0.04 |
| 2320 | 685.3 | 12.657 | 0.74 | 0.75 | 0.69 | 0.84 | 0.74 | 0.04 | 0.06 | 0.29 | 0.04 |
| 2360 | 702.7 | 12.779 | 0.73 | 0.73 | 0.69 | 0.85 | 0.74 | 0.04 | 0.08 | 0.29 | 0.03 |
| 2400 | 690.3 | 12.501 | 0.76 | 0.79 | 0.77 | 0.86 | 0.78 | 0.03 | 0.07 | 0.16 | 0.02 |
| 2440 | 700.4 | 12.507 | 0.75 | 0.82 | 0.80 | 0.86 | 0.78 | 0.04 | 0.18 | 0.21 | 0.03 |
| 2480 | 748.5 | 12.791 | 0.67 | 0.77 | 0.68 | 0.81 | 0.70 | 0.06 | 0.12 | 0.37 | 0.06 |
| 2520 | 814.6 | 13.748 | 0.31 | 0.50 | 0.38 | 0.54 | 0.37 | 1.27 | 0.71 | 1.31 | 0.67 |
| 2560 | 861.0 | 14.520 | 0.05 | 0.20 | 0.16 | 0.23 | 0.11 | 5.47 | 2.80 | 3.70 | 2.42 |
| 2600 | 889.2 | 14.619 | 0.02 | 0.04 | 0.01 | 0.08 | 0.03 | 9.22 | 6.08 | 5.54 | 5.69 |
| 2640 | 906.5 | 14.498 | -0.04 | -0.01 | 0.04 | 0.04 | -0.01 | 9.54 | 4.96 | 5.13 | 5.02 |
| 2680 | 914.0 | 14.533 | 0.01 | -0.03 | 0.02 | 0.00 | 0.00 | 9.60 | 6.89 | 7.41 | 6.67 |
| 2720 | 973.6 | 14.777 | -0.01 | 0.01 | 0.02 | 0.01 | 0.00 | 11.80 | 6.61 | 9.65 | 6.74 |

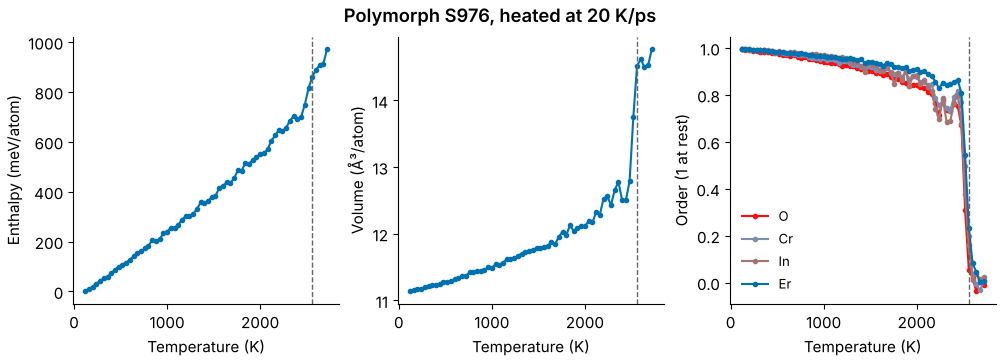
The enthalpy (from the first point), volume and each element's order as polymorph S976 is heated at 20 K/ps in the learned potential. The dashed line, at 2560 K, is where the order's mean over the atoms falls under 0.25 for good.

Heated at 20 K/ps, the crystal lost its order at about 2560 K and flowed from there. A perfect crystal with no surface superheats at this rate, so it would melt below where it flowed.

Another run, with the order's mean over the atoms, and the least move among the elements:

| T (K) | Enthalpy (meV/atom) | V (Å³/atom) | Mean order | Move |
| --- | --- | --- | --- | --- |
| 120 | 0.0 | 11.139 | 1.00 | 0.00 |
| 160 | 10.3 | 11.146 | 0.99 | 0.00 |
| 200 | 20.0 | 11.164 | 0.99 | 0.00 |
| 240 | 31.8 | 11.180 | 0.99 | 0.00 |
| 280 | 40.6 | 11.187 | 0.99 | 0.00 |
| 320 | 51.3 | 11.201 | 0.99 | 0.00 |
| 360 | 63.8 | 11.228 | 0.98 | 0.00 |
| 400 | 71.5 | 11.232 | 0.98 | 0.00 |
| 440 | 85.7 | 11.279 | 0.98 | 0.00 |
| 480 | 93.6 | 11.263 | 0.98 | 0.00 |
| 520 | 104.7 | 11.303 | 0.98 | 0.00 |
| 560 | 112.3 | 11.314 | 0.98 | 0.00 |
| 600 | 127.8 | 11.307 | 0.97 | 0.00 |
| 640 | 142.7 | 11.356 | 0.97 | 0.00 |
| 680 | 151.5 | 11.355 | 0.97 | 0.00 |
| 720 | 159.5 | 11.375 | 0.97 | 0.00 |
| 760 | 169.2 | 11.383 | 0.97 | 0.00 |
| 800 | 186.0 | 11.393 | 0.96 | 0.00 |
| 840 | 192.9 | 11.425 | 0.96 | 0.00 |
| 880 | 204.5 | 11.444 | 0.96 | 0.00 |
| 920 | 212.4 | 11.473 | 0.96 | 0.00 |
| 960 | 243.1 | 11.533 | 0.95 | 0.00 |
| 1000 | 238.0 | 11.499 | 0.95 | 0.00 |
| 1040 | 245.5 | 11.540 | 0.95 | 0.00 |
| 1080 | 271.4 | 11.572 | 0.94 | 0.00 |
| 1120 | 286.4 | 11.653 | 0.94 | 0.00 |
| 1160 | 291.3 | 11.606 | 0.94 | 0.00 |
| 1200 | 295.8 | 11.656 | 0.94 | 0.00 |
| 1240 | 308.4 | 11.621 | 0.93 | 0.00 |
| 1280 | 324.3 | 11.690 | 0.93 | 0.00 |
| 1320 | 330.2 | 11.714 | 0.92 | 0.00 |
| 1360 | 340.1 | 11.695 | 0.93 | 0.00 |
| 1400 | 354.5 | 11.710 | 0.92 | 0.00 |
| 1440 | 366.0 | 11.722 | 0.91 | 0.00 |
| 1480 | 379.1 | 11.784 | 0.92 | 0.00 |
| 1520 | 389.3 | 11.800 | 0.91 | 0.00 |
| 1560 | 404.0 | 11.823 | 0.91 | 0.00 |
| 1600 | 424.5 | 11.902 | 0.90 | 0.00 |
| 1640 | 426.5 | 11.868 | 0.90 | 0.00 |
| 1680 | 445.4 | 11.929 | 0.89 | 0.00 |
| 1720 | 456.8 | 11.950 | 0.89 | 0.01 |
| 1760 | 458.8 | 12.013 | 0.87 | 0.01 |
| 1800 | 467.8 | 12.006 | 0.89 | 0.01 |
| 1840 | 508.9 | 12.071 | 0.86 | 0.01 |
| 1880 | 494.7 | 12.057 | 0.88 | 0.00 |
| 1920 | 519.7 | 12.123 | 0.86 | 0.01 |
| 1960 | 524.7 | 12.120 | 0.84 | 0.01 |
| 2000 | 547.2 | 12.093 | 0.85 | 0.01 |
| 2040 | 565.8 | 12.147 | 0.85 | 0.01 |
| 2080 | 568.9 | 12.235 | 0.83 | 0.01 |
| 2120 | 586.6 | 12.227 | 0.82 | 0.01 |
| 2160 | 589.2 | 12.212 | 0.84 | 0.01 |
| 2200 | 609.3 | 12.306 | 0.82 | 0.01 |
| 2240 | 648.5 | 12.465 | 0.80 | 0.01 |
| 2280 | 641.0 | 12.314 | 0.81 | 0.01 |
| 2320 | 641.2 | 12.437 | 0.80 | 0.02 |
| 2360 | 704.2 | 12.776 | 0.67 | 0.06 |
| 2400 | 764.9 | 13.413 | 0.41 | 0.42 |
| 2440 | 789.5 | 13.833 | 0.18 | 1.18 |
| 2480 | 825.9 | 14.169 | 0.07 | 2.44 |
| 2520 | 870.7 | 14.417 | 0.03 | 3.61 |
| 2560 | 866.9 | 14.377 | 0.00 | 3.02 |
| 2600 | 910.6 | 14.522 | 0.02 | 4.19 |
| 2640 | 940.0 | 14.811 | 0.01 | 4.14 |

Another run, with the order's mean over the atoms, and the least move among the elements:

| T (K) | Enthalpy (meV/atom) | V (Å³/atom) | Mean order | Move |
| --- | --- | --- | --- | --- |
| 120 | 0.0 | 11.140 | 0.99 | 0.00 |
| 160 | 10.5 | 11.159 | 0.99 | 0.00 |
| 200 | 18.8 | 11.164 | 0.99 | 0.00 |
| 240 | 31.7 | 11.161 | 0.99 | 0.00 |
| 280 | 42.8 | 11.173 | 0.99 | 0.00 |
| 320 | 51.5 | 11.213 | 0.99 | 0.00 |
| 360 | 63.5 | 11.214 | 0.98 | 0.00 |
| 400 | 75.1 | 11.242 | 0.98 | 0.00 |
| 440 | 88.5 | 11.267 | 0.98 | 0.00 |
| 480 | 95.5 | 11.279 | 0.98 | 0.00 |
| 520 | 107.8 | 11.278 | 0.98 | 0.00 |
| 560 | 120.5 | 11.304 | 0.98 | 0.00 |
| 600 | 130.8 | 11.329 | 0.97 | 0.00 |
| 640 | 145.8 | 11.328 | 0.97 | 0.00 |
| 680 | 157.6 | 11.373 | 0.97 | 0.00 |
| 720 | 165.8 | 11.373 | 0.97 | 0.00 |
| 760 | 174.4 | 11.392 | 0.96 | 0.00 |
| 800 | 183.6 | 11.399 | 0.97 | 0.00 |
| 840 | 200.3 | 11.408 | 0.96 | 0.00 |
| 880 | 212.0 | 11.487 | 0.96 | 0.00 |
| 920 | 227.8 | 11.490 | 0.95 | 0.00 |
| 960 | 234.4 | 11.544 | 0.95 | 0.00 |
| 1000 | 251.5 | 11.576 | 0.95 | 0.00 |
| 1040 | 260.8 | 11.529 | 0.95 | 0.00 |
| 1080 | 271.9 | 11.555 | 0.95 | 0.00 |
| 1120 | 293.5 | 11.635 | 0.94 | 0.00 |
| 1160 | 286.3 | 11.598 | 0.94 | 0.00 |
| 1200 | 308.1 | 11.653 | 0.93 | 0.00 |
| 1240 | 321.1 | 11.705 | 0.93 | 0.00 |
| 1280 | 327.3 | 11.696 | 0.93 | 0.00 |
| 1320 | 338.0 | 11.720 | 0.92 | 0.00 |
| 1360 | 336.1 | 11.685 | 0.93 | 0.00 |
| 1400 | 362.4 | 11.741 | 0.92 | 0.00 |
| 1440 | 367.3 | 11.714 | 0.92 | 0.00 |
| 1480 | 374.4 | 11.691 | 0.92 | 0.00 |
| 1520 | 402.1 | 11.783 | 0.92 | 0.00 |
| 1560 | 398.4 | 11.806 | 0.90 | 0.00 |
| 1600 | 415.9 | 11.873 | 0.90 | 0.00 |
| 1640 | 423.6 | 11.840 | 0.90 | 0.00 |
| 1680 | 439.8 | 11.860 | 0.90 | 0.00 |
| 1720 | 444.2 | 11.890 | 0.90 | 0.00 |
| 1760 | 459.7 | 11.986 | 0.88 | 0.00 |
| 1800 | 489.9 | 11.996 | 0.86 | 0.01 |
| 1840 | 505.2 | 12.092 | 0.87 | 0.01 |
| 1880 | 494.1 | 12.055 | 0.87 | 0.01 |
| 1920 | 522.1 | 11.977 | 0.87 | 0.01 |
| 1960 | 560.3 | 12.285 | 0.84 | 0.01 |
| 2000 | 538.3 | 12.211 | 0.84 | 0.01 |
| 2040 | 555.8 | 12.162 | 0.85 | 0.01 |
| 2080 | 559.5 | 12.086 | 0.86 | 0.01 |
| 2120 | 592.0 | 12.199 | 0.83 | 0.01 |
| 2160 | 612.6 | 12.342 | 0.81 | 0.01 |
| 2200 | 640.3 | 12.373 | 0.80 | 0.01 |
| 2240 | 630.1 | 12.306 | 0.82 | 0.01 |
| 2280 | 640.4 | 12.352 | 0.81 | 0.02 |
| 2320 | 624.2 | 12.325 | 0.81 | 0.02 |
| 2360 | 641.8 | 12.296 | 0.82 | 0.01 |
| 2400 | 684.1 | 12.519 | 0.77 | 0.02 |
| 2440 | 706.4 | 12.631 | 0.75 | 0.02 |
| 2480 | 743.6 | 13.027 | 0.54 | 0.21 |
| 2520 | 837.9 | 13.710 | 0.14 | 1.15 |
| 2560 | 895.1 | 14.396 | 0.04 | 3.63 |
| 2600 | 918.3 | 14.393 | 0.02 | 5.68 |
| 2640 | 936.3 | 15.115 | 0.02 | 6.58 |
| 2680 | 945.7 | 14.776 | 0.01 | 6.02 |
| 2720 | 940.3 | 14.714 | 0.00 | 5.91 |

Read in the same way, the runs give:

| Run | Order lost (K) | Flows (K) |
| --- | --- | --- |
| 1 | 2560 | 2560 |
| 2 | 2440 | 2480 |
| 3 | 2520 | 2560 |

Over 3 independent heating runs the order was lost at 2507 ± 35 K. That error is the runs' scatter, and leaves out the potential's own. It is the standard error of the mean, or half the step between rows if that is larger.

### The crystal beside its own melt

A second copy of the box was melted, and cooled to 1800 K. That melt and the crystal were each followed there for 8 ps at zero pressure. The enthalpy is from the crystal at rest. Errors are from five blocks, and are doubled, since blocks so short are correlated.

|  | Enthalpy (meV/atom) | V (Å³/atom) |
| --- | --- | --- |
| Crystal | 527.5 ± 5.0 | 12.017 ± 0.040 |
| Melt | 655.2 ± 13.7 | 13.572 ± 0.178 |

So the heat of melting at that temperature is 655.2 − 527.5 = 128 ± 15 meV per atom, and the volume changes by 13.572/12.017 − 1 = 13%. A melt that is thick at that temperature may not have had time to settle, which those errors leave out.

A surface takes away the barrier to melting, so such a melt was stacked on a slab of the crystal 25.1 Å thick, cut across the c axis where that leaves the least dipole. That gave 864 atoms, 40.3 Å long, with two interfaces of 275 Å². Copies settled for 4 ps at each temperature and then ran for 40 ps at zero pressure. Melting takes up heat and freezing gives it out, so the enthalpy shows which side grows. The table has it in meV per atom, from the mean of each run's first three values.

| Time (ps) | 1430 K | 1610 K | 1790 K | 1970 K | 2150 K | 2330 K |
| --- | --- | --- | --- | --- | --- | --- |
| 1 | 8.3 | 7.8 | 4.1 | -1.1 | -0.7 | -20.7 |
| 3 | -0.7 | -5.9 | -2.1 | 0.1 | -0.3 | -5.3 |
| 5 | -7.6 | -1.9 | -2.0 | 1.1 | 1.0 | 26.1 |
| 7 | 0.0 | -5.7 | -0.3 | 9.3 | 4.7 | 56.4 |
| 9 | -3.0 | 9.6 | 2.4 | -0.9 | 11.3 | 24.1 |
| 11 | -14.2 | -5.6 | -2.5 | 11.7 | 3.5 | 21.2 |
| 13 | -17.6 | -3.2 | 7.2 | 5.1 | 26.9 | 12.9 |
| 15 | -15.2 | -1.2 | -15.0 | 22.4 | 38.6 | 15.9 |
| 17 | -12.0 | -0.1 | -1.9 | 26.1 | 49.7 | 18.7 |
| 19 | -12.8 | -2.4 | -1.6 | 26.0 | 48.9 | 12.3 |
| 21 | -10.0 | -2.1 | 6.0 | 43.5 | 50.8 | 43.1 |
| 23 | -20.8 | -8.4 | 1.3 | 35.8 | 46.5 | 49.3 |
| 25 | -17.1 | -10.5 | 5.6 | 35.5 | 43.9 | 38.9 |
| 27 | -16.2 | 0.9 | 12.0 | 41.2 | 61.4 | 15.2 |
| 29 | -15.3 | 4.0 | 8.9 | 47.5 | 42.1 | 18.6 |
| 31 | -17.7 | -1.7 | 11.0 | 45.8 | 45.9 | 22.1 |
| 33 | -18.3 | 1.2 | 6.0 | 50.9 | 54.1 | 22.7 |
| 35 | -17.3 | 0.5 | -1.7 | 49.9 | 53.1 | 12.1 |
| 37 | -16.5 | -1.6 | 15.2 | 40.6 | 53.5 | 20.8 |
| 39 | -21.2 | -8.4 | 0.6 | 34.2 | 40.3 | 25.2 |

The mean of the last three values, over the heat of melting of 128 meV per atom, is the run's rise, which is about the share of the box that melted between those times. It misses what melted sooner, so it can be small in a hot run whose slab has gone. Its error is from the scatter between successive values, taken 1.6 times since they are correlated. The table also gives the share of each element's atoms in the slab that ended within 1.5 Å of where they began, and the share of the melt's atoms within 0.7 Å of the crystal's lattice, carried on beyond its faces, at the start and at the end. A run melts if its rise is over 6% and over twice its error. If instead no element kept 30% of its places, its slab counts as gone, by melting while it settled, provided that a colder run melted. Otherwise it has only left its places, as sliding would do too. It grows if half the melt ends on the lattice, or if the enthalpy fell by 6% and the share on the lattice rose by 10 points, since a cold melt also gives out heat by relaxing.

| T (K) | Rise (%) | O kept (%) | Cr kept (%) | In kept (%) | Er kept (%) | Melt on the lattice (%) | Verdict |
| --- | --- | --- | --- | --- | --- | --- | --- |
| 1430 | -14 ± 4 | 96 | 99 | 94 | 100 | 11 to 12 | steady |
| 1610 | -2 ± 5 | 84 | 90 | 83 | 92 | 11 to 10 | steady |
| 1790 | 4 ± 7 | 67 | 78 | 72 | 81 | 8 to 5 | steady |
| 1970 | 33 ± 6 | 6 | 12 | 12 | 11 | 9 to 7 | melts |
| 2150 | 38 ± 7 | 3 | 3 | 0 | 4 | 4 to 4 | melts |
| 2330 | 15 ± 12 | 1 | 0 | 0 | 0 | 7 to 1 | slab gone |

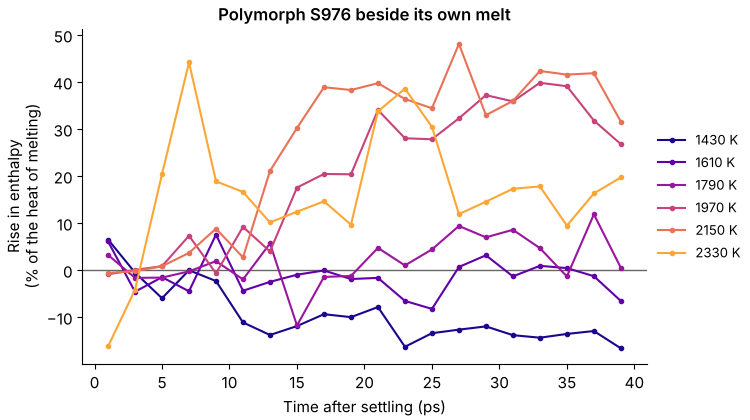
The enthalpy of a box of polymorph S976 and its melt against time, at 6 temperatures, from each run's start and as a share of the heat of melting. A rising line is melting, and a falling one is growth or a relaxing melt. A level line is a slab that neither melts nor grows, or one that has already gone. At 2330 K the slab had gone, but any rise from the run's start to its end is too small or too uncertain to show by itself that it melted.

Beside its own melt it melted from 1970 K, and at 1790 K did not clearly melt in 40 ps. It was never seen to grow, so the melting point may be well below 1970 K, and below runs in which the slab stood. A complex crystal grows far more slowly than it melts, and a slab this thin can melt a little below the bulk. This is melting to a liquid of the same composition, and a real sample may first split into other compounds, which takes longer than any of these runs.

### Runs at fixed temperatures

Independent runs began from the crystal at rest. Each settled for 10 ps and was measured for 20 ps at zero pressure, and then ran for 20 ps in its mean cell with a weak thermostat, so that the vibrations are undisturbed. The temperatures were chosen from the runs above. The enthalpy is measured from the crystal at rest, and errors are from five blocks.

| T set (K) | T found (K) | Enthalpy (meV/atom) | V (Å³/atom) | a (Å) | b (Å) | c (Å) | α (°) | β (°) | γ (°) |
| --- | --- | --- | --- | --- | --- | --- | --- | --- | --- |
| 300 | 297 | 78.2 ± 0.5 | 11.202 ± 0.003 | 5.260 ± 0.001 | 5.558 ± 0.001 | 12.261 ± 0.006 | 90.00 ± 0.02 | 89.96 ± 0.03 | 90.01 ± 0.02 |
| 675 | 671 | 180.2 ± 2.4 | 11.356 ± 0.009 | 5.274 ± 0.003 | 5.587 ± 0.003 | 12.333 ± 0.008 | 89.94 ± 0.01 | 90.00 ± 0.05 | 89.91 ± 0.06 |
| 1050 | 1047 | 288.0 ± 2.3 | 11.554 ± 0.008 | 5.307 ± 0.006 | 5.622 ± 0.002 | 12.395 ± 0.006 | 90.11 ± 0.03 | 89.91 ± 0.12 | 89.95 ± 0.10 |
| 1425 | 1441 | 404.2 ± 2.5 | 11.775 ± 0.017 | 5.351 ± 0.010 | 5.642 ± 0.009 | 12.482 ± 0.017 | 90.05 ± 0.07 | 90.07 ± 0.11 | 89.95 ± 0.15 |
| 1800 | 1776 | 505.6 ± 4.4 | 11.969 ± 0.020 | 5.364 ± 0.006 | 5.685 ± 0.004 | 12.562 ± 0.023 | 90.00 ± 0.05 | 89.99 ± 0.13 | 89.86 ± 0.13 |

A run that is still changing shows a drift. These are successive tenths of each measured stretch, as the enthalpy in meV per atom and V in Å³ per atom.

| Tenth | 300 K | 675 K | 1050 K | 1425 K | 1800 K |
| --- | --- | --- | --- | --- | --- |
| 1 | 79.5, 11.195 | 174.7, 11.340 | 285.0, 11.522 | 396.3, 11.768 | 495.3, 11.946 |
| 2 | 76.8, 11.196 | 175.5, 11.344 | 294.3, 11.533 | 402.1, 11.827 | 488.5, 11.934 |
| 3 | 77.6, 11.203 | 178.1, 11.338 | 290.9, 11.563 | 407.8, 11.797 | 500.6, 11.976 |
| 4 | 77.8, 11.196 | 180.0, 11.341 | 298.9, 11.575 | 403.8, 11.782 | 521.4, 11.998 |
| 5 | 78.6, 11.194 | 177.5, 11.372 | 280.2, 11.532 | 414.3, 11.851 | 523.5, 12.019 |
| 6 | 80.3, 11.228 | 178.6, 11.386 | 281.9, 11.579 | 402.0, 11.789 | 495.8, 11.851 |
| 7 | 77.8, 11.206 | 174.8, 11.332 | 289.2, 11.556 | 401.1, 11.739 | 490.7, 11.895 |
| 8 | 75.8, 11.199 | 183.7, 11.349 | 283.5, 11.540 | 394.0, 11.723 | 507.5, 11.996 |
| 9 | 78.1, 11.189 | 185.1, 11.357 | 287.9, 11.536 | 416.4, 11.727 | 513.2, 12.033 |
| 10 | 79.6, 11.215 | 193.9, 11.395 | 288.2, 11.605 | 404.3, 11.747 | 519.5, 12.046 |

Straight lines were put through the runs at 300, 675 and 1050 K. They take the two coldest runs, and further ones for as long as the framework stands, no element diffuses and the relaxed frame stays within 3 meV per atom of the coldest's (below). A line's slope is Σ (T − T̄) y / Σ (T − T̄)², where T is the temperature found and Σ (T − T̄)² = 281251 K². With y = ln V, the volume's expansion is 11.603/281251 = 41 ± 3 × 10⁻⁶/K. The same for a, b and c gives 12 ± 3, 15 ± 1 and 15 ± 1 × 10⁻⁶/K. With y the enthalpy in meV, the heat capacity is 78676/281251 = 0.2797 meV/K per atom, or 3.25 ± 0.05 k. The errors are from the blocks' errors, or from the points' scatter about the line where that is larger. These are means over that range with classical nuclei, and a classical harmonic crystal has exactly 3 k.

### Whether it survives

The last frame of each run was relaxed at 0 K, cell and all. A crystal that only vibrated returns to its starting energy, one that gathered defects ends above it, and an end below it is a lower structure or distortion that this box can hold. The framework counts as standing if the order's mean over the atoms is over 0.2 and some element's is over 0.3.

| T (K) | O order | Cr order | In order | Er order | Mean order | Relaxed energy (meV/atom) | Relaxed V (Å³/atom) | Atoms off their sites |
| --- | --- | --- | --- | --- | --- | --- | --- | --- |
| 300 | 0.99 | 0.99 | 0.99 | 0.99 | 0.99 | 0.5 | 11.114 | 0 |
| 675 | 0.97 | 0.97 | 0.98 | 0.98 | 0.97 | 1.1 | 11.121 | 0 |
| 1050 | 0.94 | 0.95 | 0.97 | 0.96 | 0.95 | 3.4 | 11.139 | 0 |
| 1425 | 0.90 | 0.93 | 0.93 | 0.94 | 0.91 | 4.9 | 11.147 | 0 |
| 1800 | 0.86 | 0.89 | 0.87 | 0.91 | 0.87 | 12.7 | 11.216 | 2 In |

The framework stood for 50 ps at 300, 675, 1050, 1425 and 1800 K. That from 1800 K ended 12.7 meV per atom above the starting structure, with 2 atoms more than 0.7 Å from any starting site of their element, and 300, 675, 1050 and 1425 K gave a higher state too. No element's own diffusion was resolved while the framework stood.

### Thermal motion

The atoms' paths were followed over the last 40 ps of each run.

The mean squared displacement of O, in Å²:

| Time (ps) | 300 K | 675 K | 1050 K | 1425 K | 1800 K |
| --- | --- | --- | --- | --- | --- |
| 0.05 | 0.028 | 0.069 | 0.118 | 0.168 | 0.224 |
| 0.10 | 0.023 | 0.058 | 0.106 | 0.163 | 0.230 |
| 0.15 | 0.027 | 0.068 | 0.119 | 0.177 | 0.244 |
| 0.25 | 0.026 | 0.068 | 0.122 | 0.183 | 0.257 |
| 0.45 | 0.023 | 0.058 | 0.105 | 0.164 | 0.232 |
| 0.75 | 0.025 | 0.064 | 0.113 | 0.168 | 0.236 |
| 1.35 | 0.025 | 0.063 | 0.110 | 0.167 | 0.235 |
| 2.30 | 0.024 | 0.059 | 0.106 | 0.167 | 0.240 |
| 4.00 | 0.025 | 0.061 | 0.108 | 0.170 | 0.239 |
| 6.00 | 0.025 | 0.062 | 0.111 | 0.164 | 0.237 |
| 8.00 | 0.023 | 0.060 | 0.110 | 0.168 | 0.242 |
| 10.00 | 0.024 | 0.062 | 0.113 | 0.165 | 0.233 |
| 12.00 | 0.024 | 0.062 | 0.109 | 0.163 | 0.234 |
| 14.00 | 0.025 | 0.062 | 0.111 | 0.164 | 0.238 |
| 16.00 | 0.024 | 0.060 | 0.112 | 0.169 | 0.245 |

The mean squared displacement of Cr, in Å²:

| Time (ps) | 300 K | 675 K | 1050 K | 1425 K | 1800 K |
| --- | --- | --- | --- | --- | --- |
| 0.05 | 0.017 | 0.041 | 0.066 | 0.093 | 0.117 |
| 0.10 | 0.019 | 0.051 | 0.091 | 0.138 | 0.179 |
| 0.15 | 0.018 | 0.050 | 0.095 | 0.149 | 0.195 |
| 0.25 | 0.017 | 0.049 | 0.092 | 0.150 | 0.205 |
| 0.45 | 0.016 | 0.044 | 0.082 | 0.133 | 0.181 |
| 0.75 | 0.018 | 0.047 | 0.087 | 0.134 | 0.183 |
| 1.35 | 0.017 | 0.047 | 0.084 | 0.132 | 0.181 |
| 2.30 | 0.016 | 0.042 | 0.082 | 0.135 | 0.186 |
| 4.00 | 0.017 | 0.044 | 0.080 | 0.134 | 0.180 |
| 6.00 | 0.017 | 0.044 | 0.083 | 0.131 | 0.180 |
| 8.00 | 0.016 | 0.044 | 0.082 | 0.129 | 0.185 |
| 10.00 | 0.016 | 0.044 | 0.078 | 0.133 | 0.190 |
| 12.00 | 0.016 | 0.044 | 0.083 | 0.129 | 0.181 |
| 14.00 | 0.017 | 0.043 | 0.084 | 0.127 | 0.183 |
| 16.00 | 0.017 | 0.045 | 0.082 | 0.135 | 0.176 |

The mean squared displacement of In, in Å²:

| Time (ps) | 300 K | 675 K | 1050 K | 1425 K | 1800 K |
| --- | --- | --- | --- | --- | --- |
| 0.05 | 0.013 | 0.029 | 0.046 | 0.063 | 0.078 |
| 0.10 | 0.029 | 0.068 | 0.113 | 0.160 | 0.203 |
| 0.15 | 0.030 | 0.077 | 0.136 | 0.204 | 0.270 |
| 0.25 | 0.021 | 0.056 | 0.108 | 0.188 | 0.280 |
| 0.45 | 0.020 | 0.051 | 0.094 | 0.174 | 0.267 |
| 0.75 | 0.022 | 0.058 | 0.105 | 0.190 | 0.297 |
| 1.35 | 0.021 | 0.056 | 0.102 | 0.195 | 0.302 |
| 2.30 | 0.021 | 0.049 | 0.097 | 0.200 | 0.320 |
| 4.00 | 0.023 | 0.051 | 0.100 | 0.206 | 0.313 |
| 6.00 | 0.021 | 0.052 | 0.100 | 0.200 | 0.312 |
| 8.00 | 0.018 | 0.053 | 0.102 | 0.209 | 0.300 |
| 10.00 | 0.021 | 0.051 | 0.103 | 0.202 | 0.298 |
| 12.00 | 0.021 | 0.053 | 0.100 | 0.190 | 0.298 |
| 14.00 | 0.020 | 0.050 | 0.103 | 0.228 | 0.336 |
| 16.00 | 0.019 | 0.054 | 0.107 | 0.204 | 0.295 |

The mean squared displacement of Er, in Å²:

| Time (ps) | 300 K | 675 K | 1050 K | 1425 K | 1800 K |
| --- | --- | --- | --- | --- | --- |
| 0.05 | 0.009 | 0.022 | 0.034 | 0.046 | 0.059 |
| 0.10 | 0.024 | 0.058 | 0.094 | 0.131 | 0.170 |
| 0.15 | 0.031 | 0.078 | 0.131 | 0.188 | 0.250 |
| 0.25 | 0.021 | 0.060 | 0.111 | 0.174 | 0.250 |
| 0.45 | 0.019 | 0.048 | 0.084 | 0.130 | 0.178 |
| 0.75 | 0.023 | 0.062 | 0.100 | 0.139 | 0.188 |
| 1.35 | 0.020 | 0.055 | 0.091 | 0.131 | 0.186 |
| 2.30 | 0.019 | 0.047 | 0.083 | 0.135 | 0.194 |
| 4.00 | 0.023 | 0.047 | 0.085 | 0.138 | 0.190 |
| 6.00 | 0.020 | 0.048 | 0.091 | 0.129 | 0.193 |
| 8.00 | 0.017 | 0.050 | 0.088 | 0.133 | 0.199 |
| 10.00 | 0.019 | 0.050 | 0.094 | 0.136 | 0.187 |
| 12.00 | 0.020 | 0.046 | 0.086 | 0.133 | 0.193 |
| 14.00 | 0.020 | 0.051 | 0.085 | 0.141 | 0.183 |
| 16.00 | 0.021 | 0.051 | 0.091 | 0.129 | 0.209 |

U is the variance of an atom's position along one direction, for the atoms that kept to one site, with their mean position over each picosecond within 1 Å of it, and B = 8π²U is the thermal factor that diffraction would measure. Their errors are from the scatter among copies of one site, and from how far the run was off its temperature, and are doubled, since the copies don't move independently. The counts and the furthest move compare an atom's mean position in the last picosecond with that in the first, so they leave out vibration and fast turning. D is a sixth of the slope of the mean squared displacement, between a tenth and four tenths of the run. It is resolved if it's over three times its error, from resampling the atoms, and ten atoms went beyond 2 Å, or if it's over twice its error and five went beyond 6 Å. The element then diffuses if two went beyond 6 Å, and otherwise D is an upper limit. Short of that, it changes place if any atom went beyond 2 Å, and strays if over a quarter of its atoms didn't keep to one site. Otherwise it vibrates, off its site if half its atoms ended over 0.5 Å from any.

| T (K) | Element | Atoms | Kept one site | Median from a site (Å) | U (Å²) | B (Å²) | Over 2 Å | Over 6 Å | Furthest (Å) | D (cm²/s) | Verdict |
| --- | --- | --- | --- | --- | --- | --- | --- | --- | --- | --- | --- |
| 300 | O | 180 | 180 | 0.01 | 0.0040 ± 0.0001 | 0.32 ± 0.01 | 0 | 0 | 0.2 | not resolved | vibrates |
| 300 | Cr | 36 | 36 | 0.01 | 0.0027 ± 0.0001 | 0.21 ± 0.01 | 0 | 0 | 0.1 | not resolved | vibrates |
| 300 | In | 36 | 36 | 0.01 | 0.0035 ± 0.0001 | 0.27 ± 0.01 | 0 | 0 | 0.0 | not resolved | vibrates |
| 300 | Er | 36 | 36 | 0.01 | 0.0032 ± 0.0001 | 0.26 ± 0.01 | 0 | 0 | 0.0 | not resolved | vibrates |
| 675 | O | 180 | 180 | 0.03 | 0.0101 ± 0.0001 | 0.80 ± 0.01 | 0 | 0 | 0.1 | not resolved | vibrates |
| 675 | Cr | 36 | 36 | 0.02 | 0.0073 ± 0.0001 | 0.58 ± 0.01 | 0 | 0 | 0.1 | not resolved | vibrates |
| 675 | In | 36 | 36 | 0.02 | 0.0087 ± 0.0002 | 0.69 ± 0.01 | 0 | 0 | 0.1 | not resolved | vibrates |
| 675 | Er | 36 | 36 | 0.02 | 0.0084 ± 0.0002 | 0.66 ± 0.02 | 0 | 0 | 0.1 | not resolved | vibrates |
| 1050 | O | 180 | 180 | 0.04 | 0.0182 ± 0.0002 | 1.43 ± 0.01 | 0 | 0 | 0.1 | not resolved | vibrates |
| 1050 | Cr | 36 | 36 | 0.04 | 0.0138 ± 0.0002 | 1.09 ± 0.02 | 0 | 0 | 0.1 | not resolved | vibrates |
| 1050 | In | 36 | 35 | 0.03 | 0.0162 ± 0.0006 | 1.28 ± 0.05 | 0 | 0 | 0.1 | not resolved | vibrates |
| 1050 | Er | 36 | 36 | 0.03 | 0.0146 ± 0.0003 | 1.15 ± 0.02 | 0 | 0 | 0.1 | not resolved | vibrates |
| 1425 | O | 180 | 180 | 0.06 | 0.0279 ± 0.0006 | 2.20 ± 0.05 | 0 | 0 | 0.2 | not resolved | vibrates |
| 1425 | Cr | 36 | 36 | 0.07 | 0.0224 ± 0.0006 | 1.77 ± 0.04 | 0 | 0 | 0.2 | not resolved | vibrates |
| 1425 | In | 36 | 29 | 0.05 | 0.0310 ± 0.0028 | 2.45 ± 0.22 | 0 | 0 | 0.6 | not resolved | vibrates |
| 1425 | Er | 36 | 36 | 0.04 | 0.0224 ± 0.0007 | 1.77 ± 0.06 | 0 | 0 | 0.1 | not resolved | vibrates |
| 1800 | O | 180 | 180 | 0.08 | 0.0394 ± 0.0011 | 3.11 ± 0.08 | 0 | 0 | 0.3 | not resolved | vibrates |
| 1800 | Cr | 36 | 36 | 0.10 | 0.0308 ± 0.0010 | 2.43 ± 0.08 | 0 | 0 | 0.2 | not resolved | vibrates |
| 1800 | In | 36 | 25 | 0.07 | 0.0484 ± 0.0046 | 3.82 ± 0.36 | 0 | 0 | 1.0 | not resolved | strays |
| 1800 | Er | 36 | 36 | 0.07 | 0.0315 ± 0.0011 | 2.49 ± 0.09 | 0 | 0 | 0.3 | not resolved | vibrates |

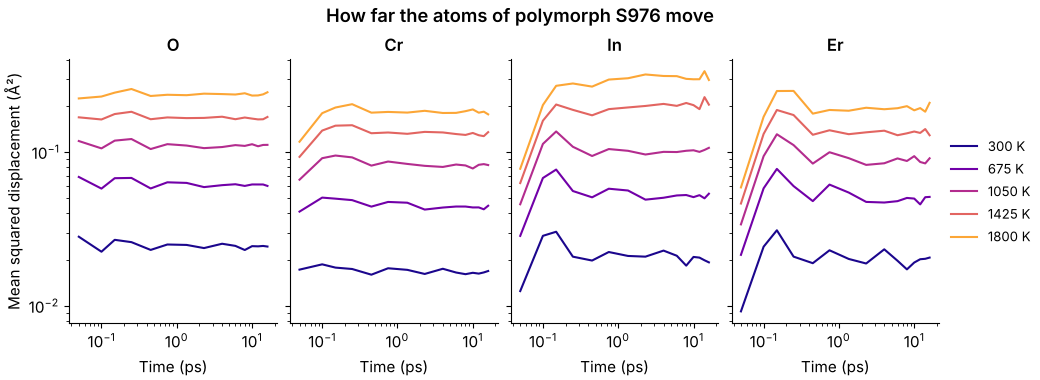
Each element's mean squared displacement against time in polymorph S976, with no defects put in. A level line is bounded motion, such as vibration or a group's turning, and one that keeps rising is hopping, diffusion or the sliding of layers or chains.

### Radial distributions

g(r) is the density of one element's atoms at a distance r from another's, over their mean density. It was gathered in the mean cell in steps of 0.05 Å, and is printed in steps of 0.1 Å from the first that isn't empty.

At 300 K:

| r (Å) | O–O | O–Cr | O–In | O–Er | Cr–Cr | Cr–In | Cr–Er | In–In | In–Er | Er–Er |
| --- | --- | --- | --- | --- | --- | --- | --- | --- | --- | --- |
| 1.65 | 0 | 0.01 | 0 | 0 | 0 | 0 | 0 | 0 | 0 | 0 |
| 1.75 | 0 | 2.49 | 0 | 0 | 0 | 0 | 0 | 0 | 0 | 0 |
| 1.85 | 0 | 5.27 | 0 | 0 | 0 | 0 | 0 | 0 | 0 | 0 |
| 1.95 | 0 | 6.14 | 0.34 | 0 | 0 | 0 | 0 | 0 | 0 | 0 |
| 2.05 | 0 | 6.29 | 6.59 | 0.13 | 0 | 0 | 0 | 0 | 0 | 0 |
| 2.15 | 0 | 1.93 | 5.68 | 2.48 | 0 | 0 | 0 | 0 | 0 | 0 |
| 2.25 | 0 | 0.22 | 2.83 | 6.46 | 0 | 0 | 0 | 0 | 0 | 0 |
| 2.35 | 0.13 | 0.02 | 1.95 | 6.45 | 0 | 0 | 0 | 0 | 0 | 0 |
| 2.45 | 0.59 | 0 | 0.74 | 2.86 | 0 | 0 | 0 | 0 | 0 | 0 |
| 2.55 | 0.75 | 0 | 0.11 | 1.23 | 0 | 0 | 0 | 0 | 0 | 0 |
| 2.65 | 2.57 | 0 | 0.01 | 0.77 | 0 | 0 | 0 | 0 | 0 | 0 |
| 2.75 | 3.46 | 0 | 0 | 0.35 | 0 | 0 | 0 | 0 | 0 | 0 |
| 2.85 | 3.59 | 0 | 0 | 0.08 | 0 | 0 | 0 | 0 | 0 | 0 |
| 2.95 | 3.15 | 0 | 0 | 0.03 | 0 | 0.37 | 0.10 | 0 | 0 | 0 |
| 3.05 | 1.64 | 0 | 0.03 | 0.21 | 0 | 3.31 | 3.30 | 0 | 0.04 | 0 |
| 3.15 | 0.96 | 0.01 | 0.29 | 0.53 | 0 | 3.30 | 8.41 | 0.11 | 1.48 | 0 |
| 3.25 | 0.92 | 0.13 | 0.80 | 0.54 | 0 | 0.42 | 3.23 | 2.57 | 6.56 | 0 |
| 3.35 | 0.69 | 0.58 | 1.09 | 0.42 | 0.32 | 0.01 | 3.13 | 7.32 | 7.71 | 0 |
| 3.45 | 0.56 | 0.83 | 1.38 | 0.56 | 4.02 | 0 | 2.26 | 2.60 | 3.36 | 0.05 |
| 3.55 | 0.38 | 1.21 | 1.50 | 0.49 | 5.88 | 0.02 | 1.44 | 0.11 | 1.20 | 1.18 |
| 3.65 | 0.20 | 2.08 | 1.11 | 0.59 | 1.27 | 0.71 | 3.11 | 0 | 2.78 | 4.59 |
| 3.75 | 0.51 | 2.47 | 1.32 | 0.61 | 1.14 | 6.27 | 0.97 | 0 | 1.44 | 3.89 |
| 3.85 | 0.55 | 1.16 | 1.30 | 0.47 | 2.48 | 10.64 | 0.05 | 0.01 | 0.16 | 2.56 |
| 3.95 | 0.37 | 0.44 | 0.91 | 0.35 | 1.06 | 4.98 | 0.02 | 0.18 | 0.53 | 4.27 |
| 4.05 | 0.57 | 0.61 | 0.81 | 0.65 | 0.12 | 1.29 | 0.31 | 1.60 | 2.05 | 2.67 |
| 4.15 | 0.86 | 1.03 | 0.95 | 1.02 | 0 | 0.13 | 1.43 | 1.91 | 1.53 | 0.31 |
| 4.25 | 1.05 | 1.01 | 0.70 | 1.34 | 0 | 0 | 1.66 | 0.49 | 0.15 | 0.02 |
| 4.35 | 1.05 | 0.48 | 0.39 | 1.50 | 0 | 0 | 0.55 | 0.03 | 0 | 0 |
| 4.45 | 0.98 | 0.71 | 0.64 | 1.81 | 0 | 0 | 0.04 | 0 | 0 | 0 |
| 4.55 | 0.95 | 1.72 | 1.35 | 1.61 | 0 | 0 | 0 | 0 | 0 | 0 |
| 4.65 | 0.99 | 2.49 | 1.90 | 1.09 | 0 | 0 | 0 | 0 | 0 | 0 |
| 4.75 | 0.82 | 1.58 | 1.59 | 0.93 | 0 | 0 | 0 | 0 | 0 | 0 |
| 4.85 | 0.73 | 1.05 | 1.47 | 1.35 | 0 | 0 | 0 | 0 | 0 | 0 |
| 4.95 | 0.83 | 1.11 | 1.36 | 1.55 | 0 | 0 | 0 | 0 | 0 | 0.01 |
| 5.05 | 0.96 | 0.81 | 1.01 | 1.30 | 0.07 | 0 | 0 | 0.09 | 0 | 0.17 |
| 5.15 | 1.40 | 0.67 | 0.86 | 1.39 | 0.98 | 0 | 0 | 0.97 | 0.02 | 1.07 |
| 5.25 | 1.95 | 0.70 | 0.70 | 1.74 | 2.64 | 0.02 | 0 | 2.67 | 0.29 | 2.32 |
| 5.35 | 1.85 | 0.72 | 0.86 | 1.14 | 1.38 | 0.42 | 0.08 | 1.49 | 1.12 | 1.49 |
| 5.45 | 1.70 | 0.57 | 1.50 | 0.55 | 0.99 | 3.16 | 0.91 | 1.20 | 1.66 | 1.17 |
| 5.55 | 1.68 | 0.90 | 1.73 | 0.31 | 2.49 | 4.33 | 2.08 | 1.86 | 1.78 | 2.16 |
| 5.65 | 1.20 | 1.41 | 1.39 | 0.32 | 1.15 | 1.31 | 1.62 | 1.23 | 1.72 | 1.23 |
| 5.75 | 0.79 | 1.29 | 1.08 | 0.49 | 0.09 | 0.11 | 1.82 | 0.26 | 1.50 | 0.15 |
| 5.85 | 0.63 | 1.22 | 0.55 | 0.67 | 0.01 | 0.01 | 1.84 | 0.18 | 0.90 | 0 |
| 5.95 | 0.57 | 0.98 | 0.24 | 0.74 | 0.41 | 0.29 | 0.92 | 1.15 | 0.56 | 0 |

At 675 K:

| r (Å) | O–O | O–Cr | O–In | O–Er | Cr–Cr | Cr–In | Cr–Er | In–In | In–Er | Er–Er |
| --- | --- | --- | --- | --- | --- | --- | --- | --- | --- | --- |
| 1.65 | 0 | 0.26 | 0 | 0 | 0 | 0 | 0 | 0 | 0 | 0 |
| 1.75 | 0 | 2.64 | 0 | 0 | 0 | 0 | 0 | 0 | 0 | 0 |
| 1.85 | 0 | 5.16 | 0.02 | 0 | 0 | 0 | 0 | 0 | 0 | 0 |
| 1.95 | 0 | 6.14 | 1.16 | 0 | 0 | 0 | 0 | 0 | 0 | 0 |
| 2.05 | 0 | 4.89 | 5.42 | 0.44 | 0 | 0 | 0 | 0 | 0 | 0 |
| 2.15 | 0 | 2.31 | 5.50 | 3.06 | 0 | 0 | 0 | 0 | 0 | 0 |
| 2.25 | 0.02 | 0.81 | 3.11 | 5.77 | 0 | 0 | 0 | 0 | 0 | 0 |
| 2.35 | 0.18 | 0.22 | 1.65 | 5.30 | 0 | 0 | 0 | 0 | 0 | 0 |
| 2.45 | 0.51 | 0.06 | 0.88 | 3.16 | 0 | 0 | 0 | 0 | 0 | 0 |
| 2.55 | 1.17 | 0 | 0.43 | 1.59 | 0 | 0 | 0 | 0 | 0 | 0 |
| 2.65 | 2.25 | 0 | 0.12 | 0.78 | 0 | 0 | 0 | 0 | 0 | 0 |
| 2.75 | 3.15 | 0 | 0.02 | 0.44 | 0 | 0.01 | 0 | 0 | 0 | 0 |
| 2.85 | 3.35 | 0 | 0.01 | 0.24 | 0 | 0.12 | 0.01 | 0 | 0 | 0 |
| 2.95 | 2.85 | 0 | 0.03 | 0.18 | 0 | 0.81 | 0.67 | 0 | 0.03 | 0 |
| 3.05 | 1.94 | 0.01 | 0.12 | 0.24 | 0 | 2.60 | 3.36 | 0.07 | 0.38 | 0 |
| 3.15 | 1.28 | 0.04 | 0.34 | 0.42 | 0.01 | 2.62 | 6.21 | 0.57 | 2.06 | 0 |
| 3.25 | 0.95 | 0.20 | 0.72 | 0.50 | 0.12 | 1.01 | 4.42 | 2.80 | 4.92 | 0 |
| 3.35 | 0.76 | 0.50 | 1.06 | 0.47 | 1.24 | 0.28 | 2.75 | 4.81 | 6.43 | 0.01 |
| 3.45 | 0.60 | 0.86 | 1.29 | 0.48 | 3.07 | 0.06 | 2.34 | 3.45 | 4.49 | 0.32 |
| 3.55 | 0.39 | 1.26 | 1.30 | 0.49 | 4.10 | 0.32 | 2.05 | 0.96 | 2.22 | 1.56 |
| 3.65 | 0.32 | 1.77 | 1.27 | 0.60 | 2.57 | 1.93 | 2.13 | 0.11 | 1.93 | 3.38 |
| 3.75 | 0.45 | 1.88 | 1.21 | 0.56 | 1.53 | 5.46 | 1.58 | 0.01 | 1.63 | 3.75 |
| 3.85 | 0.47 | 1.45 | 1.21 | 0.53 | 1.66 | 7.39 | 0.53 | 0.05 | 0.78 | 3.17 |
| 3.95 | 0.47 | 0.89 | 1.04 | 0.52 | 1.29 | 5.30 | 0.27 | 0.41 | 0.82 | 3.53 |
| 4.05 | 0.57 | 0.73 | 0.88 | 0.65 | 0.55 | 2.65 | 0.56 | 1.11 | 1.29 | 2.66 |
| 4.15 | 0.82 | 0.88 | 0.82 | 0.90 | 0.19 | 0.88 | 0.86 | 1.48 | 1.24 | 1.00 |
| 4.25 | 0.96 | 0.87 | 0.69 | 1.25 | 0.02 | 0.14 | 1.11 | 0.79 | 0.66 | 0.24 |
| 4.35 | 1.01 | 0.75 | 0.60 | 1.50 | 0 | 0.04 | 0.80 | 0.31 | 0.18 | 0.03 |
| 4.45 | 0.97 | 0.90 | 0.79 | 1.63 | 0 | 0.01 | 0.36 | 0.06 | 0.04 | 0 |
| 4.55 | 0.94 | 1.45 | 1.22 | 1.54 | 0 | 0 | 0.10 | 0.01 | 0 | 0 |
| 4.65 | 0.89 | 1.90 | 1.60 | 1.27 | 0 | 0 | 0.01 | 0 | 0 | 0 |
| 4.75 | 0.87 | 1.75 | 1.62 | 1.16 | 0 | 0 | 0 | 0 | 0 | 0 |
| 4.85 | 0.83 | 1.38 | 1.47 | 1.23 | 0.01 | 0 | 0 | 0.01 | 0 | 0.01 |
| 4.95 | 0.86 | 1.12 | 1.26 | 1.38 | 0.05 | 0 | 0 | 0.05 | 0 | 0.06 |
| 5.05 | 1.05 | 0.90 | 1.10 | 1.39 | 0.34 | 0 | 0 | 0.31 | 0.02 | 0.40 |
| 5.15 | 1.36 | 0.72 | 0.95 | 1.42 | 0.99 | 0.02 | 0 | 1.02 | 0.11 | 0.96 |
| 5.25 | 1.68 | 0.64 | 0.85 | 1.39 | 1.75 | 0.19 | 0.04 | 1.79 | 0.34 | 1.62 |
| 5.35 | 1.78 | 0.66 | 0.97 | 1.19 | 1.49 | 0.77 | 0.30 | 1.86 | 0.90 | 1.64 |
| 5.45 | 1.73 | 0.70 | 1.30 | 0.79 | 1.43 | 2.17 | 0.86 | 1.40 | 1.38 | 1.50 |
| 5.55 | 1.59 | 0.84 | 1.46 | 0.51 | 1.73 | 2.92 | 1.52 | 1.31 | 1.69 | 1.50 |
| 5.65 | 1.30 | 1.11 | 1.42 | 0.40 | 1.43 | 2.21 | 1.66 | 1.12 | 1.69 | 1.37 |
| 5.75 | 0.97 | 1.29 | 1.08 | 0.48 | 0.53 | 0.90 | 1.67 | 0.70 | 1.41 | 0.63 |
| 5.85 | 0.74 | 1.24 | 0.72 | 0.63 | 0.23 | 0.31 | 1.59 | 0.58 | 1.13 | 0.12 |
| 5.95 | 0.61 | 1.07 | 0.45 | 0.72 | 0.67 | 0.52 | 1.52 | 0.85 | 0.84 | 0.01 |

At 1050 K:

| r (Å) | O–O | O–Cr | O–In | O–Er | Cr–Cr | Cr–In | Cr–Er | In–In | In–Er | Er–Er |
| --- | --- | --- | --- | --- | --- | --- | --- | --- | --- | --- |
| 1.55 | 0 | 0.02 | 0 | 0 | 0 | 0 | 0 | 0 | 0 | 0 |
| 1.65 | 0 | 0.65 | 0 | 0 | 0 | 0 | 0 | 0 | 0 | 0 |
| 1.75 | 0 | 2.93 | 0.01 | 0 | 0 | 0 | 0 | 0 | 0 | 0 |
| 1.85 | 0 | 4.81 | 0.13 | 0 | 0 | 0 | 0 | 0 | 0 | 0 |
| 1.95 | 0 | 5.50 | 1.59 | 0.04 | 0 | 0 | 0 | 0 | 0 | 0 |
| 2.05 | 0 | 4.33 | 4.89 | 0.87 | 0 | 0 | 0 | 0 | 0 | 0 |
| 2.15 | 0 | 2.54 | 4.97 | 3.17 | 0 | 0 | 0 | 0 | 0 | 0 |
| 2.25 | 0.03 | 1.08 | 3.09 | 5.14 | 0 | 0 | 0 | 0 | 0 | 0 |
| 2.35 | 0.20 | 0.49 | 1.81 | 4.74 | 0 | 0 | 0 | 0 | 0 | 0 |
| 2.45 | 0.60 | 0.19 | 0.93 | 3.15 | 0 | 0 | 0 | 0 | 0 | 0 |
| 2.55 | 1.30 | 0.07 | 0.54 | 1.74 | 0 | 0 | 0 | 0 | 0 | 0 |
| 2.65 | 2.19 | 0.03 | 0.28 | 1.02 | 0 | 0.01 | 0 | 0 | 0 | 0 |
| 2.75 | 2.81 | 0.01 | 0.13 | 0.54 | 0 | 0.03 | 0.01 | 0 | 0 | 0 |
| 2.85 | 3.03 | 0.01 | 0.08 | 0.37 | 0 | 0.23 | 0.12 | 0.01 | 0 | 0 |
| 2.95 | 2.64 | 0.01 | 0.10 | 0.28 | 0 | 0.89 | 0.88 | 0.03 | 0.11 | 0 |
| 3.05 | 2.08 | 0.04 | 0.21 | 0.32 | 0 | 2.13 | 3.06 | 0.17 | 0.66 | 0 |
| 3.15 | 1.50 | 0.09 | 0.36 | 0.36 | 0.07 | 2.16 | 4.78 | 0.93 | 2.13 | 0 |
| 3.25 | 1.11 | 0.25 | 0.67 | 0.43 | 0.35 | 1.36 | 4.75 | 2.36 | 4.25 | 0.01 |
| 3.35 | 0.85 | 0.50 | 0.98 | 0.47 | 1.37 | 0.57 | 3.09 | 3.58 | 5.23 | 0.11 |
| 3.45 | 0.64 | 0.86 | 1.16 | 0.48 | 2.96 | 0.33 | 2.27 | 3.49 | 4.64 | 0.51 |
| 3.55 | 0.46 | 1.15 | 1.20 | 0.52 | 3.18 | 0.88 | 2.12 | 1.73 | 3.11 | 1.52 |
| 3.65 | 0.40 | 1.54 | 1.29 | 0.57 | 2.67 | 2.30 | 2.05 | 0.43 | 2.12 | 2.79 |
| 3.75 | 0.42 | 1.60 | 1.24 | 0.57 | 1.73 | 4.58 | 1.73 | 0.13 | 1.56 | 3.09 |
| 3.85 | 0.45 | 1.40 | 1.15 | 0.60 | 1.45 | 5.61 | 1.09 | 0.21 | 1.07 | 3.44 |
| 3.95 | 0.51 | 1.15 | 1.02 | 0.58 | 1.22 | 4.93 | 0.59 | 0.46 | 0.90 | 3.33 |
| 4.05 | 0.59 | 0.94 | 0.93 | 0.67 | 0.88 | 3.13 | 0.60 | 0.85 | 1.04 | 2.62 |
| 4.15 | 0.77 | 0.88 | 0.78 | 0.86 | 0.38 | 1.69 | 0.79 | 1.10 | 1.17 | 1.51 |
| 4.25 | 0.92 | 0.85 | 0.72 | 1.12 | 0.18 | 0.73 | 0.81 | 0.89 | 0.79 | 0.63 |
| 4.35 | 0.94 | 0.86 | 0.73 | 1.42 | 0.06 | 0.21 | 0.66 | 0.48 | 0.37 | 0.16 |
| 4.45 | 0.95 | 1.02 | 0.93 | 1.55 | 0 | 0.05 | 0.46 | 0.19 | 0.12 | 0.04 |
| 4.55 | 0.90 | 1.30 | 1.15 | 1.49 | 0 | 0 | 0.23 | 0.06 | 0.03 | 0 |
| 4.65 | 0.87 | 1.56 | 1.44 | 1.36 | 0 | 0.01 | 0.10 | 0.02 | 0.01 | 0 |
| 4.75 | 0.88 | 1.64 | 1.50 | 1.27 | 0 | 0 | 0.03 | 0.01 | 0 | 0 |
| 4.85 | 0.88 | 1.50 | 1.41 | 1.28 | 0.02 | 0 | 0.01 | 0.04 | 0.01 | 0.05 |
| 4.95 | 0.95 | 1.23 | 1.29 | 1.28 | 0.12 | 0.01 | 0 | 0.21 | 0.01 | 0.16 |
| 5.05 | 1.08 | 0.99 | 1.13 | 1.34 | 0.36 | 0.01 | 0.01 | 0.41 | 0.05 | 0.46 |
| 5.15 | 1.28 | 0.82 | 1.02 | 1.38 | 0.84 | 0.07 | 0.03 | 0.87 | 0.16 | 0.81 |
| 5.25 | 1.54 | 0.72 | 1.01 | 1.33 | 1.32 | 0.27 | 0.12 | 1.30 | 0.37 | 1.25 |
| 5.35 | 1.67 | 0.66 | 1.07 | 1.15 | 1.42 | 0.88 | 0.37 | 1.55 | 0.74 | 1.47 |
| 5.45 | 1.68 | 0.71 | 1.18 | 0.93 | 1.52 | 1.59 | 0.80 | 1.56 | 1.14 | 1.41 |
| 5.55 | 1.54 | 0.79 | 1.32 | 0.66 | 1.57 | 2.21 | 1.26 | 1.27 | 1.53 | 1.50 |
| 5.65 | 1.36 | 1.00 | 1.30 | 0.55 | 1.36 | 2.09 | 1.55 | 1.13 | 1.55 | 1.31 |
| 5.75 | 1.10 | 1.16 | 1.10 | 0.53 | 0.98 | 1.38 | 1.55 | 0.87 | 1.50 | 0.86 |
| 5.85 | 0.86 | 1.22 | 0.83 | 0.57 | 0.59 | 0.80 | 1.55 | 0.70 | 1.17 | 0.41 |
| 5.95 | 0.69 | 1.13 | 0.62 | 0.67 | 0.70 | 0.71 | 1.61 | 0.81 | 1.10 | 0.16 |

At 1425 K:

| r (Å) | O–O | O–Cr | O–In | O–Er | Cr–Cr | Cr–In | Cr–Er | In–In | In–Er | Er–Er |
| --- | --- | --- | --- | --- | --- | --- | --- | --- | --- | --- |
| 1.55 | 0 | 0.10 | 0 | 0 | 0 | 0 | 0 | 0 | 0 | 0 |
| 1.65 | 0 | 1.02 | 0 | 0 | 0 | 0 | 0 | 0 | 0 | 0 |
| 1.75 | 0 | 3.10 | 0 | 0 | 0 | 0 | 0 | 0 | 0 | 0 |
| 1.85 | 0 | 4.68 | 0.20 | 0 | 0 | 0 | 0 | 0 | 0 | 0 |
| 1.95 | 0 | 5.09 | 1.95 | 0.14 | 0 | 0 | 0 | 0 | 0 | 0 |
| 2.05 | 0 | 3.73 | 4.54 | 1.07 | 0 | 0 | 0 | 0 | 0 | 0 |
| 2.15 | 0 | 2.48 | 4.59 | 3.20 | 0 | 0 | 0 | 0 | 0 | 0 |
| 2.25 | 0.06 | 1.23 | 3.05 | 4.61 | 0 | 0 | 0 | 0 | 0 | 0 |
| 2.35 | 0.22 | 0.67 | 1.86 | 4.51 | 0 | 0 | 0 | 0 | 0 | 0 |
| 2.45 | 0.67 | 0.36 | 0.97 | 2.97 | 0 | 0 | 0 | 0 | 0 | 0 |
| 2.55 | 1.36 | 0.20 | 0.64 | 1.95 | 0 | 0 | 0 | 0 | 0 | 0 |
| 2.65 | 2.05 | 0.09 | 0.38 | 1.08 | 0 | 0 | 0.01 | 0 | 0 | 0 |
| 2.75 | 2.55 | 0.06 | 0.20 | 0.71 | 0 | 0.10 | 0.02 | 0 | 0 | 0 |
| 2.85 | 2.78 | 0.04 | 0.18 | 0.49 | 0 | 0.39 | 0.26 | 0 | 0.03 | 0 |
| 2.95 | 2.54 | 0.02 | 0.18 | 0.35 | 0 | 0.97 | 1.07 | 0.14 | 0.19 | 0 |
| 3.05 | 2.13 | 0.06 | 0.23 | 0.31 | 0.04 | 1.87 | 2.72 | 0.40 | 0.87 | 0 |
| 3.15 | 1.66 | 0.13 | 0.42 | 0.38 | 0.13 | 1.85 | 4.30 | 1.02 | 2.11 | 0 |
| 3.25 | 1.22 | 0.28 | 0.64 | 0.42 | 0.56 | 1.33 | 4.07 | 2.05 | 3.70 | 0.02 |
| 3.35 | 0.97 | 0.49 | 0.90 | 0.44 | 1.27 | 1.08 | 3.21 | 3.01 | 4.48 | 0.16 |
| 3.45 | 0.71 | 0.80 | 1.09 | 0.50 | 2.41 | 0.73 | 2.64 | 2.93 | 4.41 | 0.57 |
| 3.55 | 0.56 | 1.11 | 1.14 | 0.55 | 2.79 | 1.24 | 2.14 | 1.98 | 3.40 | 1.30 |
| 3.65 | 0.45 | 1.33 | 1.25 | 0.55 | 2.49 | 2.34 | 2.12 | 0.97 | 2.53 | 2.34 |
| 3.75 | 0.43 | 1.43 | 1.15 | 0.53 | 2.04 | 3.89 | 1.82 | 0.42 | 1.66 | 3.32 |
| 3.85 | 0.45 | 1.37 | 1.15 | 0.58 | 1.53 | 4.62 | 1.27 | 0.29 | 1.24 | 3.22 |
| 3.95 | 0.50 | 1.24 | 1.04 | 0.64 | 1.22 | 4.30 | 0.94 | 0.44 | 1.08 | 3.09 |
| 4.05 | 0.61 | 1.09 | 0.94 | 0.69 | 0.87 | 3.25 | 0.69 | 0.89 | 1.02 | 2.66 |
| 4.15 | 0.73 | 0.94 | 0.82 | 0.86 | 0.62 | 1.99 | 0.64 | 0.85 | 0.97 | 1.69 |
| 4.25 | 0.84 | 0.92 | 0.81 | 1.08 | 0.32 | 1.14 | 0.68 | 0.74 | 0.79 | 0.96 |
| 4.35 | 0.90 | 0.94 | 0.79 | 1.34 | 0.19 | 0.60 | 0.63 | 0.53 | 0.53 | 0.40 |
| 4.45 | 0.90 | 0.98 | 0.92 | 1.42 | 0.04 | 0.23 | 0.48 | 0.29 | 0.28 | 0.11 |
| 4.55 | 0.90 | 1.23 | 1.12 | 1.48 | 0.03 | 0.12 | 0.33 | 0.16 | 0.13 | 0.06 |
| 4.65 | 0.88 | 1.38 | 1.28 | 1.40 | 0 | 0.04 | 0.17 | 0.08 | 0.07 | 0.02 |
| 4.75 | 0.88 | 1.47 | 1.41 | 1.31 | 0.03 | 0.02 | 0.09 | 0.06 | 0.04 | 0 |
| 4.85 | 0.90 | 1.45 | 1.39 | 1.29 | 0.07 | 0.02 | 0.04 | 0.11 | 0.02 | 0.04 |
| 4.95 | 0.98 | 1.34 | 1.27 | 1.26 | 0.17 | 0.03 | 0.03 | 0.24 | 0.04 | 0.17 |
| 5.05 | 1.10 | 1.10 | 1.17 | 1.34 | 0.36 | 0.06 | 0.04 | 0.40 | 0.09 | 0.33 |
| 5.15 | 1.26 | 0.91 | 1.11 | 1.32 | 0.64 | 0.15 | 0.07 | 0.74 | 0.18 | 0.71 |
| 5.25 | 1.43 | 0.78 | 1.06 | 1.31 | 1.02 | 0.34 | 0.18 | 1.03 | 0.37 | 1.05 |
| 5.35 | 1.58 | 0.72 | 1.09 | 1.16 | 1.28 | 0.78 | 0.41 | 1.41 | 0.64 | 1.36 |
| 5.45 | 1.61 | 0.72 | 1.17 | 0.98 | 1.49 | 1.35 | 0.70 | 1.50 | 0.96 | 1.54 |
| 5.55 | 1.55 | 0.77 | 1.23 | 0.79 | 1.51 | 1.76 | 1.06 | 1.40 | 1.22 | 1.40 |
| 5.65 | 1.38 | 0.95 | 1.22 | 0.64 | 1.56 | 1.81 | 1.32 | 1.19 | 1.44 | 1.40 |
| 5.75 | 1.17 | 1.08 | 1.11 | 0.60 | 1.16 | 1.52 | 1.40 | 0.86 | 1.45 | 0.98 |
| 5.85 | 0.95 | 1.14 | 0.94 | 0.61 | 0.93 | 1.09 | 1.51 | 0.82 | 1.32 | 0.56 |
| 5.95 | 0.78 | 1.10 | 0.74 | 0.65 | 0.82 | 0.88 | 1.69 | 0.76 | 1.19 | 0.25 |

At 1800 K:

| r (Å) | O–O | O–Cr | O–In | O–Er | Cr–Cr | Cr–In | Cr–Er | In–In | In–Er | Er–Er |
| --- | --- | --- | --- | --- | --- | --- | --- | --- | --- | --- |
| 1.45 | 0 | 0.01 | 0 | 0 | 0 | 0 | 0 | 0 | 0 | 0 |
| 1.55 | 0 | 0.21 | 0 | 0 | 0 | 0 | 0 | 0 | 0 | 0 |
| 1.65 | 0 | 1.43 | 0 | 0 | 0 | 0 | 0 | 0 | 0 | 0 |
| 1.75 | 0 | 3.37 | 0.02 | 0 | 0 | 0 | 0 | 0 | 0 | 0 |
| 1.85 | 0 | 4.44 | 0.39 | 0.02 | 0 | 0 | 0 | 0 | 0 | 0 |
| 1.95 | 0 | 4.54 | 2.19 | 0.24 | 0 | 0 | 0 | 0 | 0 | 0 |
| 2.05 | 0 | 3.62 | 4.28 | 1.44 | 0 | 0 | 0 | 0 | 0 | 0 |
| 2.15 | 0.02 | 2.25 | 4.13 | 3.20 | 0 | 0 | 0 | 0 | 0 | 0 |
| 2.25 | 0.10 | 1.35 | 2.83 | 4.22 | 0 | 0 | 0 | 0 | 0 | 0 |
| 2.35 | 0.34 | 0.76 | 1.83 | 3.98 | 0 | 0 | 0 | 0 | 0 | 0 |
| 2.45 | 0.78 | 0.43 | 1.06 | 2.90 | 0 | 0 | 0 | 0 | 0 | 0 |
| 2.55 | 1.35 | 0.28 | 0.72 | 1.96 | 0 | 0 | 0 | 0 | 0 | 0 |
| 2.65 | 1.93 | 0.19 | 0.46 | 1.23 | 0 | 0.04 | 0.01 | 0 | 0 | 0 |
| 2.75 | 2.34 | 0.10 | 0.37 | 0.80 | 0 | 0.16 | 0.07 | 0.03 | 0.01 | 0 |
| 2.85 | 2.55 | 0.07 | 0.31 | 0.58 | 0 | 0.44 | 0.38 | 0.08 | 0.04 | 0 |
| 2.95 | 2.38 | 0.06 | 0.30 | 0.42 | 0.03 | 0.91 | 1.20 | 0.17 | 0.37 | 0 |
| 3.05 | 2.06 | 0.09 | 0.35 | 0.40 | 0.08 | 1.46 | 2.56 | 0.63 | 0.89 | 0 |
| 3.15 | 1.71 | 0.19 | 0.46 | 0.38 | 0.36 | 1.71 | 3.47 | 1.29 | 1.93 | 0.04 |
| 3.25 | 1.35 | 0.31 | 0.65 | 0.42 | 0.69 | 1.60 | 3.84 | 1.91 | 3.17 | 0.07 |
| 3.35 | 1.06 | 0.55 | 0.78 | 0.48 | 1.38 | 1.37 | 3.53 | 2.51 | 4.01 | 0.24 |
| 3.45 | 0.82 | 0.76 | 0.98 | 0.52 | 2.12 | 1.22 | 2.64 | 2.50 | 4.07 | 0.70 |
| 3.55 | 0.64 | 0.96 | 1.12 | 0.52 | 2.32 | 1.56 | 2.36 | 2.12 | 3.57 | 1.38 |
| 3.65 | 0.53 | 1.18 | 1.13 | 0.56 | 2.35 | 2.50 | 2.02 | 1.11 | 2.78 | 2.08 |
| 3.75 | 0.47 | 1.31 | 1.12 | 0.57 | 1.99 | 3.36 | 1.77 | 0.61 | 2.06 | 2.65 |
| 3.85 | 0.48 | 1.37 | 1.10 | 0.60 | 1.49 | 3.78 | 1.46 | 0.45 | 1.48 | 3.02 |
| 3.95 | 0.52 | 1.24 | 1.01 | 0.65 | 1.20 | 3.69 | 1.10 | 0.50 | 1.24 | 3.20 |
| 4.05 | 0.60 | 1.12 | 0.94 | 0.74 | 0.91 | 2.96 | 0.83 | 0.65 | 0.96 | 2.64 |
| 4.15 | 0.72 | 1.04 | 0.87 | 0.87 | 0.75 | 2.28 | 0.76 | 0.76 | 0.86 | 1.70 |
| 4.25 | 0.79 | 0.98 | 0.85 | 1.01 | 0.51 | 1.43 | 0.56 | 0.61 | 0.77 | 1.14 |
| 4.35 | 0.86 | 0.98 | 0.87 | 1.20 | 0.25 | 0.87 | 0.58 | 0.52 | 0.54 | 0.63 |
| 4.45 | 0.85 | 1.06 | 0.98 | 1.36 | 0.15 | 0.52 | 0.41 | 0.43 | 0.38 | 0.31 |
| 4.55 | 0.86 | 1.19 | 1.12 | 1.41 | 0.06 | 0.23 | 0.33 | 0.22 | 0.27 | 0.11 |
| 4.65 | 0.87 | 1.30 | 1.26 | 1.45 | 0.05 | 0.12 | 0.28 | 0.21 | 0.11 | 0.07 |
| 4.75 | 0.90 | 1.40 | 1.31 | 1.34 | 0.06 | 0.08 | 0.16 | 0.16 | 0.07 | 0.08 |
| 4.85 | 0.95 | 1.40 | 1.34 | 1.32 | 0.13 | 0.06 | 0.11 | 0.18 | 0.08 | 0.13 |
| 4.95 | 1.02 | 1.26 | 1.27 | 1.32 | 0.20 | 0.05 | 0.07 | 0.29 | 0.09 | 0.24 |
| 5.05 | 1.12 | 1.12 | 1.20 | 1.28 | 0.34 | 0.10 | 0.06 | 0.52 | 0.13 | 0.38 |
| 5.15 | 1.23 | 0.96 | 1.10 | 1.29 | 0.68 | 0.21 | 0.14 | 0.66 | 0.22 | 0.61 |
| 5.25 | 1.37 | 0.88 | 1.11 | 1.23 | 0.89 | 0.40 | 0.27 | 1.01 | 0.40 | 0.98 |
| 5.35 | 1.48 | 0.77 | 1.13 | 1.13 | 1.12 | 0.75 | 0.44 | 1.22 | 0.62 | 1.17 |
| 5.45 | 1.51 | 0.75 | 1.15 | 1.00 | 1.39 | 1.07 | 0.68 | 1.33 | 0.86 | 1.24 |
| 5.55 | 1.47 | 0.81 | 1.19 | 0.86 | 1.38 | 1.52 | 0.95 | 1.24 | 1.05 | 1.33 |
| 5.65 | 1.38 | 0.89 | 1.15 | 0.75 | 1.35 | 1.54 | 1.12 | 1.08 | 1.29 | 1.31 |
| 5.75 | 1.20 | 1.00 | 1.08 | 0.65 | 1.21 | 1.47 | 1.28 | 0.94 | 1.31 | 0.96 |
| 5.85 | 1.04 | 1.05 | 0.94 | 0.68 | 1.10 | 1.26 | 1.48 | 0.85 | 1.31 | 0.78 |
| 5.95 | 0.87 | 1.07 | 0.81 | 0.65 | 0.96 | 1.14 | 1.57 | 0.80 | 1.28 | 0.44 |

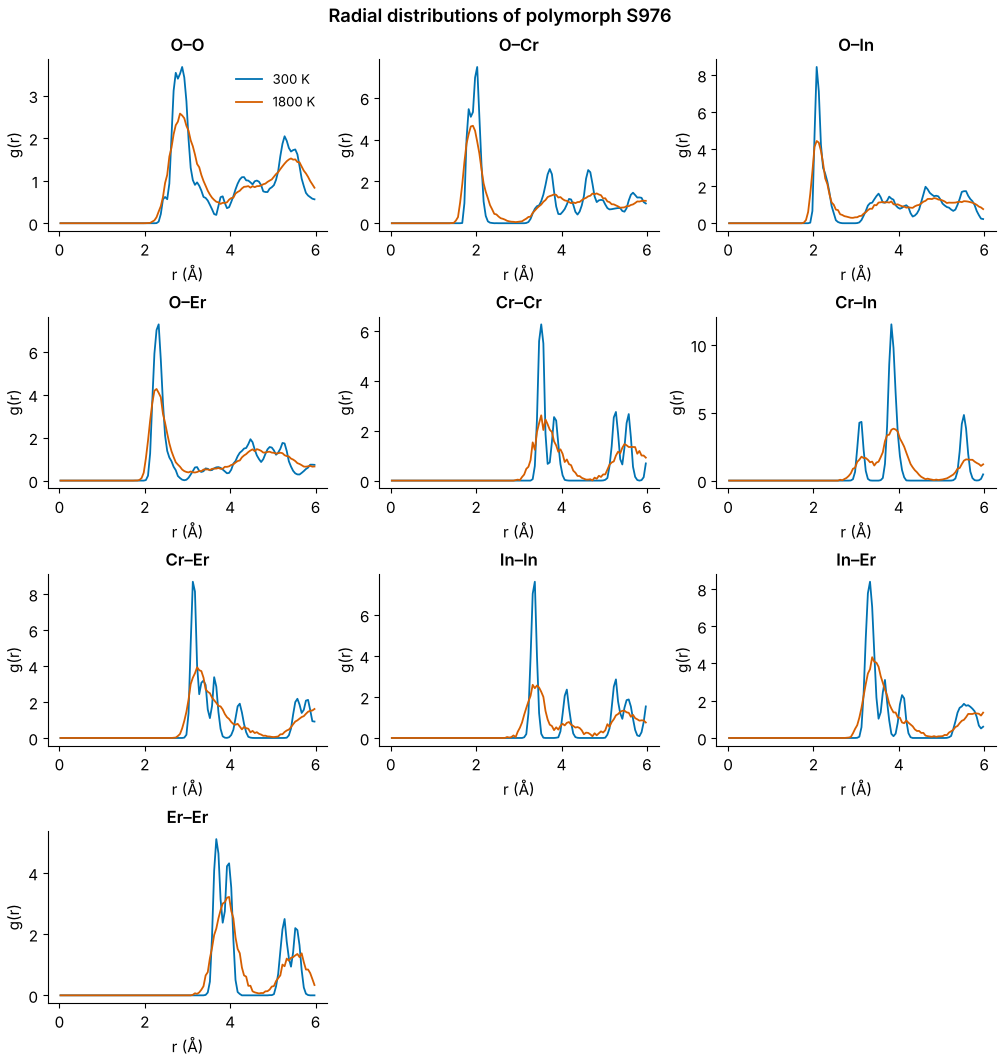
The radial distribution of each pair of elements in polymorph S976, at 300 and 1800 K.

The number of neighbours is the integral of 4πr²ρ g(r) out to the minimum after the first peak, on the finer steps. A peak under 0.8 doesn't count, and a pair is left out unless g(r), smoothed, then falls to under 1 and under 0.6 of the peak within the range gathered.

| T (K) | Pair | Peak (Å) | Height | Minimum (Å) | Of the second round the first | Of the first round the second |
| --- | --- | --- | --- | --- | --- | --- |
| 300 | O–O | 2.88 | 3.7 | 3.65 | 11.57 | 11.57 |
| 675 | O–O | 2.83 | 3.4 | 3.65 | 11.55 | 11.55 |
| 1050 | O–O | 2.83 | 3.1 | 3.70 | 11.68 | 11.68 |
| 1425 | O–O | 2.83 | 2.8 | 3.75 | 11.81 | 11.81 |
| 1800 | O–O | 2.83 | 2.6 | 3.85 | 12.21 | 12.21 |
| 300 | O–Cr | 2.02 | 7.5 | 2.65 | 1.20 | 6.00 |
| 675 | O–Cr | 1.98 | 6.2 | 2.85 | 1.20 | 6.00 |
| 1050 | O–Cr | 1.93 | 5.6 | 2.90 | 1.20 | 6.00 |
| 1425 | O–Cr | 1.98 | 5.1 | 2.95 | 1.20 | 6.00 |
| 1800 | O–Cr | 1.93 | 4.7 | 2.95 | 1.20 | 5.98 |
| 300 | O–In | 2.08 | 8.4 | 2.85 | 1.20 | 6.00 |
| 675 | O–In | 2.08 | 6.3 | 2.85 | 1.20 | 6.00 |
| 1050 | O–In | 2.08 | 5.5 | 2.90 | 1.20 | 6.00 |
| 1425 | O–In | 2.08 | 5.0 | 2.90 | 1.20 | 5.99 |
| 1800 | O–In | 2.08 | 4.4 | 2.95 | 1.21 | 6.04 |
| 300 | O–Er | 2.33 | 7.3 | 2.95 | 1.60 | 8.01 |
| 675 | O–Er | 2.27 | 6.3 | 3.00 | 1.61 | 8.03 |
| 1050 | O–Er | 2.27 | 5.3 | 3.00 | 1.60 | 7.98 |
| 1425 | O–Er | 2.27 | 4.8 | 3.05 | 1.60 | 8.01 |
| 1800 | O–Er | 2.27 | 4.3 | 3.15 | 1.63 | 8.14 |
| 675 | Cr–Cr | 3.53 | 4.4 | 4.45 | 3.00 | 3.00 |
| 1050 | Cr–Cr | 3.53 | 3.5 | 4.55 | 3.00 | 3.00 |
| 1425 | Cr–Cr | 3.62 | 3.0 | 4.65 | 3.00 | 3.00 |
| 1800 | Cr–Cr | 3.53 | 2.6 | 4.65 | 3.00 | 3.00 |
| 300 | Cr–In | 3.12 | 4.3 | 3.45 | 1.00 | 1.00 |
| 675 | Cr–In | 3.08 | 2.8 | 3.45 | 1.00 | 1.00 |
| 1050 | Cr–In | 3.12 | 2.5 | 3.45 | 1.00 | 1.00 |
| 1425 | Cr–In | 3.08 | 2.1 | 3.45 | 1.04 | 1.04 |
| 300 | Cr–Er | 3.12 | 8.7 | 3.95 | 4.00 | 4.00 |
| 675 | Cr–Er | 3.18 | 6.3 | 3.95 | 4.01 | 4.01 |
| 1050 | Cr–Er | 3.23 | 5.0 | 5.00 | 5.00 | 5.00 |
| 1425 | Cr–Er | 3.18 | 4.6 | 4.95 | 5.00 | 5.00 |
| 1800 | Cr–Er | 3.23 | 3.9 | 5.05 | 5.01 | 5.01 |
| 300 | In–In | 3.38 | 7.6 | 3.75 | 2.00 | 2.00 |
| 675 | In–In | 3.38 | 5.1 | 3.80 | 2.00 | 2.00 |
| 1050 | In–In | 3.43 | 3.9 | 3.80 | 2.00 | 2.00 |
| 1425 | In–In | 3.43 | 3.3 | 3.90 | 2.05 | 2.05 |
| 1800 | In–In | 3.33 | 2.6 | 4.75 | 2.98 | 2.98 |
| 300 | In–Er | 3.33 | 8.4 | 3.90 | 4.01 | 4.01 |
| 675 | In–Er | 3.38 | 6.4 | 4.65 | 5.00 | 5.00 |
| 1050 | In–Er | 3.38 | 5.3 | 4.80 | 5.00 | 5.00 |
| 1425 | In–Er | 3.38 | 4.7 | 4.90 | 5.02 | 5.02 |
| 1800 | In–Er | 3.38 | 4.3 | 4.80 | 5.01 | 5.01 |
| 675 | Er–Er | 3.73 | 3.9 | 4.55 | 4.00 | 4.00 |
| 1050 | Er–Er | 3.98 | 3.5 | 4.65 | 4.00 | 4.00 |
| 1425 | Er–Er | 3.78 | 3.4 | 4.70 | 4.00 | 4.00 |
| 1800 | Er–Er | 3.98 | 3.2 | 4.70 | 4.00 | 4.00 |

### Vibrational spectra

Each element's spectrum is the power of the Fourier transform of its velocities, in overlapping windows of 4 ps, with the frequencies corrected for the time step. For comparison the 864 harmonic modes of the same box were found at 0 K by finite displacements, up to 22.2 THz, and none is imaginary beyond 0.3i THz. The difference between the two is from expansion and anharmonic motion.

The spectrum of O in 1/THz, smoothed by a Gaussian of σ = 0.30 THz, up to 25.2 THz and without the empty rows:

| THz | Harmonic | 300 K | 675 K | 1050 K | 1425 K | 1800 K |
| --- | --- | --- | --- | --- | --- | --- |
| 0.25 | 0.001 | 0.000 | 0.000 | 0.000 | 0.000 | 0.000 |
| 0.75 | 0.000 | 0.000 | 0.000 | 0.000 | 0.001 | 0.001 |
| 1.25 | 0.000 | 0.001 | 0.001 | 0.002 | 0.003 | 0.004 |
| 1.75 | 0.003 | 0.003 | 0.005 | 0.006 | 0.007 | 0.009 |
| 2.25 | 0.007 | 0.006 | 0.007 | 0.009 | 0.010 | 0.011 |
| 2.75 | 0.006 | 0.007 | 0.009 | 0.010 | 0.012 | 0.014 |
| 3.25 | 0.009 | 0.010 | 0.011 | 0.012 | 0.014 | 0.015 |
| 3.75 | 0.010 | 0.010 | 0.010 | 0.012 | 0.015 | 0.017 |
| 4.25 | 0.008 | 0.008 | 0.009 | 0.013 | 0.018 | 0.022 |
| 4.75 | 0.005 | 0.007 | 0.011 | 0.017 | 0.023 | 0.028 |
| 5.25 | 0.007 | 0.009 | 0.015 | 0.022 | 0.030 | 0.034 |
| 5.75 | 0.012 | 0.017 | 0.022 | 0.029 | 0.036 | 0.040 |
| 6.25 | 0.018 | 0.024 | 0.030 | 0.036 | 0.041 | 0.046 |
| 6.75 | 0.028 | 0.033 | 0.039 | 0.042 | 0.045 | 0.052 |
| 7.25 | 0.038 | 0.038 | 0.043 | 0.047 | 0.052 | 0.057 |
| 7.75 | 0.040 | 0.041 | 0.046 | 0.054 | 0.062 | 0.064 |
| 8.25 | 0.039 | 0.043 | 0.052 | 0.065 | 0.072 | 0.070 |
| 8.75 | 0.039 | 0.055 | 0.067 | 0.078 | 0.079 | 0.075 |
| 9.25 | 0.075 | 0.076 | 0.084 | 0.083 | 0.081 | 0.077 |
| 9.75 | 0.089 | 0.086 | 0.090 | 0.084 | 0.082 | 0.078 |
| 10.25 | 0.092 | 0.086 | 0.089 | 0.084 | 0.079 | 0.077 |
| 10.75 | 0.085 | 0.084 | 0.084 | 0.080 | 0.076 | 0.076 |
| 11.25 | 0.088 | 0.082 | 0.081 | 0.080 | 0.078 | 0.078 |
| 11.75 | 0.079 | 0.077 | 0.081 | 0.080 | 0.079 | 0.079 |
| 12.25 | 0.077 | 0.085 | 0.082 | 0.080 | 0.078 | 0.077 |
| 12.75 | 0.094 | 0.087 | 0.083 | 0.083 | 0.077 | 0.076 |
| 13.25 | 0.087 | 0.086 | 0.084 | 0.081 | 0.076 | 0.073 |
| 13.75 | 0.088 | 0.081 | 0.080 | 0.077 | 0.075 | 0.069 |
| 14.25 | 0.073 | 0.078 | 0.075 | 0.073 | 0.069 | 0.067 |
| 14.75 | 0.076 | 0.076 | 0.068 | 0.067 | 0.066 | 0.066 |
| 15.25 | 0.078 | 0.069 | 0.062 | 0.065 | 0.063 | 0.063 |
| 15.75 | 0.062 | 0.064 | 0.064 | 0.063 | 0.060 | 0.058 |
| 16.25 | 0.068 | 0.072 | 0.063 | 0.058 | 0.056 | 0.053 |
| 16.75 | 0.074 | 0.064 | 0.058 | 0.055 | 0.053 | 0.049 |
| 17.25 | 0.056 | 0.058 | 0.055 | 0.053 | 0.050 | 0.046 |
| 17.75 | 0.057 | 0.054 | 0.055 | 0.050 | 0.044 | 0.042 |
| 18.25 | 0.041 | 0.049 | 0.052 | 0.044 | 0.039 | 0.037 |
| 18.75 | 0.048 | 0.048 | 0.045 | 0.038 | 0.035 | 0.032 |
| 19.25 | 0.047 | 0.046 | 0.041 | 0.032 | 0.029 | 0.027 |
| 19.75 | 0.056 | 0.041 | 0.035 | 0.027 | 0.024 | 0.022 |
| 20.25 | 0.031 | 0.034 | 0.028 | 0.021 | 0.019 | 0.018 |
| 20.75 | 0.033 | 0.035 | 0.021 | 0.016 | 0.014 | 0.015 |
| 21.25 | 0.044 | 0.028 | 0.015 | 0.012 | 0.012 | 0.012 |
| 21.75 | 0.023 | 0.016 | 0.010 | 0.009 | 0.010 | 0.010 |
| 22.25 | 0.007 | 0.007 | 0.007 | 0.007 | 0.008 | 0.009 |
| 22.75 | 0.001 | 0.004 | 0.005 | 0.006 | 0.006 | 0.007 |
| 23.25 | 0.000 | 0.002 | 0.004 | 0.005 | 0.005 | 0.006 |
| 23.75 | 0.000 | 0.002 | 0.003 | 0.004 | 0.005 | 0.005 |
| 24.25 | 0.000 | 0.001 | 0.003 | 0.003 | 0.004 | 0.004 |
| 24.75 | 0.000 | 0.001 | 0.002 | 0.003 | 0.003 | 0.004 |
| 25.25 | 0.000 | 0.001 | 0.002 | 0.002 | 0.003 | 0.003 |

The spectrum of Cr in 1/THz, smoothed by a Gaussian of σ = 0.30 THz, up to 25.2 THz and without the empty rows:

| THz | Harmonic | 300 K | 675 K | 1050 K | 1425 K | 1800 K |
| --- | --- | --- | --- | --- | --- | --- |
| 0.25 | 0.003 | 0.000 | 0.000 | 0.000 | 0.001 | 0.001 |
| 0.75 | 0.000 | 0.000 | 0.001 | 0.001 | 0.003 | 0.004 |
| 1.25 | 0.001 | 0.002 | 0.004 | 0.008 | 0.011 | 0.015 |
| 1.75 | 0.010 | 0.010 | 0.016 | 0.023 | 0.025 | 0.032 |
| 2.25 | 0.017 | 0.015 | 0.022 | 0.031 | 0.037 | 0.043 |
| 2.75 | 0.015 | 0.020 | 0.030 | 0.041 | 0.053 | 0.056 |
| 3.25 | 0.032 | 0.038 | 0.051 | 0.056 | 0.065 | 0.062 |
| 3.75 | 0.045 | 0.044 | 0.053 | 0.061 | 0.067 | 0.063 |
| 4.25 | 0.040 | 0.037 | 0.047 | 0.061 | 0.070 | 0.072 |
| 4.75 | 0.029 | 0.034 | 0.055 | 0.074 | 0.082 | 0.085 |
| 5.25 | 0.037 | 0.054 | 0.082 | 0.084 | 0.094 | 0.093 |
| 5.75 | 0.081 | 0.108 | 0.100 | 0.094 | 0.106 | 0.103 |
| 6.25 | 0.133 | 0.132 | 0.106 | 0.104 | 0.107 | 0.106 |
| 6.75 | 0.117 | 0.119 | 0.115 | 0.112 | 0.103 | 0.103 |
| 7.25 | 0.110 | 0.107 | 0.118 | 0.108 | 0.102 | 0.104 |
| 7.75 | 0.123 | 0.131 | 0.121 | 0.105 | 0.106 | 0.106 |
| 8.25 | 0.146 | 0.134 | 0.110 | 0.107 | 0.109 | 0.105 |
| 8.75 | 0.101 | 0.110 | 0.104 | 0.108 | 0.102 | 0.098 |
| 9.25 | 0.106 | 0.101 | 0.103 | 0.104 | 0.091 | 0.085 |
| 9.75 | 0.097 | 0.090 | 0.098 | 0.092 | 0.081 | 0.076 |
| 10.25 | 0.082 | 0.090 | 0.092 | 0.078 | 0.069 | 0.064 |
| 10.75 | 0.095 | 0.090 | 0.077 | 0.062 | 0.057 | 0.055 |
| 11.25 | 0.097 | 0.073 | 0.063 | 0.053 | 0.051 | 0.049 |
| 11.75 | 0.065 | 0.048 | 0.047 | 0.046 | 0.045 | 0.043 |
| 12.25 | 0.032 | 0.037 | 0.037 | 0.042 | 0.039 | 0.039 |
| 12.75 | 0.034 | 0.031 | 0.035 | 0.038 | 0.034 | 0.033 |
| 13.25 | 0.028 | 0.030 | 0.034 | 0.032 | 0.029 | 0.029 |
| 13.75 | 0.030 | 0.028 | 0.029 | 0.028 | 0.026 | 0.025 |
| 14.25 | 0.021 | 0.025 | 0.027 | 0.026 | 0.023 | 0.023 |
| 14.75 | 0.023 | 0.028 | 0.026 | 0.023 | 0.021 | 0.021 |
| 15.25 | 0.032 | 0.031 | 0.023 | 0.020 | 0.018 | 0.019 |
| 15.75 | 0.035 | 0.028 | 0.020 | 0.018 | 0.016 | 0.017 |
| 16.25 | 0.029 | 0.023 | 0.017 | 0.016 | 0.015 | 0.016 |
| 16.75 | 0.018 | 0.016 | 0.014 | 0.015 | 0.014 | 0.015 |
| 17.25 | 0.013 | 0.015 | 0.013 | 0.014 | 0.014 | 0.014 |
| 17.75 | 0.015 | 0.014 | 0.013 | 0.012 | 0.012 | 0.013 |
| 18.25 | 0.011 | 0.011 | 0.012 | 0.012 | 0.012 | 0.013 |
| 18.75 | 0.010 | 0.010 | 0.011 | 0.011 | 0.012 | 0.012 |
| 19.25 | 0.009 | 0.010 | 0.011 | 0.011 | 0.011 | 0.011 |
| 19.75 | 0.010 | 0.010 | 0.012 | 0.011 | 0.010 | 0.010 |
| 20.25 | 0.007 | 0.011 | 0.012 | 0.009 | 0.008 | 0.009 |
| 20.75 | 0.012 | 0.015 | 0.010 | 0.007 | 0.007 | 0.008 |
| 21.25 | 0.021 | 0.014 | 0.007 | 0.006 | 0.006 | 0.006 |
| 21.75 | 0.015 | 0.009 | 0.005 | 0.005 | 0.005 | 0.006 |
| 22.25 | 0.006 | 0.004 | 0.003 | 0.004 | 0.004 | 0.005 |
| 22.75 | 0.001 | 0.002 | 0.002 | 0.003 | 0.004 | 0.004 |
| 23.25 | 0.000 | 0.001 | 0.002 | 0.003 | 0.003 | 0.004 |
| 23.75 | 0.000 | 0.001 | 0.002 | 0.002 | 0.003 | 0.003 |
| 24.25 | 0.000 | 0.001 | 0.001 | 0.002 | 0.002 | 0.003 |
| 24.75 | 0.000 | 0.001 | 0.001 | 0.001 | 0.002 | 0.002 |
| 25.25 | 0.000 | 0.001 | 0.001 | 0.001 | 0.002 | 0.002 |

The spectrum of In in 1/THz, smoothed by a Gaussian of σ = 0.30 THz, up to 25.2 THz and without the empty rows:

| THz | Harmonic | 300 K | 675 K | 1050 K | 1425 K | 1800 K |
| --- | --- | --- | --- | --- | --- | --- |
| 0.25 | 0.007 | 0.000 | 0.000 | 0.001 | 0.004 | 0.007 |
| 0.75 | 0.000 | 0.000 | 0.001 | 0.004 | 0.011 | 0.022 |
| 1.25 | 0.003 | 0.007 | 0.012 | 0.023 | 0.038 | 0.062 |
| 1.75 | 0.040 | 0.045 | 0.061 | 0.080 | 0.092 | 0.124 |
| 2.25 | 0.089 | 0.089 | 0.105 | 0.135 | 0.140 | 0.166 |
| 2.75 | 0.108 | 0.134 | 0.156 | 0.186 | 0.193 | 0.205 |
| 3.25 | 0.191 | 0.196 | 0.243 | 0.239 | 0.233 | 0.225 |
| 3.75 | 0.263 | 0.235 | 0.267 | 0.259 | 0.231 | 0.206 |
| 4.25 | 0.262 | 0.227 | 0.219 | 0.209 | 0.205 | 0.180 |
| 4.75 | 0.186 | 0.183 | 0.178 | 0.180 | 0.185 | 0.163 |
| 5.25 | 0.181 | 0.183 | 0.165 | 0.147 | 0.150 | 0.129 |
| 5.75 | 0.158 | 0.185 | 0.142 | 0.115 | 0.108 | 0.097 |
| 6.25 | 0.143 | 0.150 | 0.096 | 0.083 | 0.079 | 0.077 |
| 6.75 | 0.066 | 0.068 | 0.061 | 0.060 | 0.057 | 0.057 |
| 7.25 | 0.044 | 0.044 | 0.045 | 0.042 | 0.041 | 0.041 |
| 7.75 | 0.037 | 0.039 | 0.036 | 0.031 | 0.031 | 0.032 |
| 8.25 | 0.033 | 0.032 | 0.026 | 0.025 | 0.026 | 0.027 |
| 8.75 | 0.018 | 0.019 | 0.020 | 0.021 | 0.021 | 0.021 |
| 9.25 | 0.014 | 0.015 | 0.018 | 0.017 | 0.017 | 0.016 |
| 9.75 | 0.015 | 0.013 | 0.015 | 0.014 | 0.014 | 0.013 |
| 10.25 | 0.011 | 0.011 | 0.012 | 0.012 | 0.011 | 0.011 |
| 10.75 | 0.008 | 0.009 | 0.010 | 0.009 | 0.009 | 0.010 |
| 11.25 | 0.009 | 0.008 | 0.009 | 0.008 | 0.008 | 0.009 |
| 11.75 | 0.007 | 0.008 | 0.008 | 0.007 | 0.007 | 0.008 |
| 12.25 | 0.007 | 0.008 | 0.007 | 0.006 | 0.006 | 0.007 |
| 12.75 | 0.008 | 0.006 | 0.006 | 0.006 | 0.006 | 0.007 |
| 13.25 | 0.005 | 0.005 | 0.006 | 0.006 | 0.006 | 0.006 |
| 13.75 | 0.004 | 0.005 | 0.005 | 0.006 | 0.006 | 0.006 |
| 14.25 | 0.004 | 0.005 | 0.006 | 0.006 | 0.006 | 0.006 |
| 14.75 | 0.006 | 0.006 | 0.006 | 0.006 | 0.006 | 0.006 |
| 15.25 | 0.007 | 0.006 | 0.006 | 0.006 | 0.006 | 0.006 |
| 15.75 | 0.006 | 0.006 | 0.006 | 0.006 | 0.006 | 0.006 |
| 16.25 | 0.007 | 0.007 | 0.007 | 0.006 | 0.005 | 0.005 |
| 16.75 | 0.008 | 0.007 | 0.006 | 0.006 | 0.005 | 0.005 |
| 17.25 | 0.006 | 0.006 | 0.006 | 0.005 | 0.005 | 0.004 |
| 17.75 | 0.006 | 0.006 | 0.005 | 0.005 | 0.004 | 0.004 |
| 18.25 | 0.005 | 0.006 | 0.005 | 0.004 | 0.003 | 0.004 |
| 18.75 | 0.005 | 0.005 | 0.004 | 0.003 | 0.003 | 0.003 |
| 19.25 | 0.004 | 0.004 | 0.003 | 0.003 | 0.002 | 0.003 |
| 19.75 | 0.005 | 0.003 | 0.002 | 0.002 | 0.002 | 0.002 |
| 20.25 | 0.002 | 0.002 | 0.002 | 0.002 | 0.002 | 0.002 |
| 20.75 | 0.001 | 0.002 | 0.001 | 0.001 | 0.001 | 0.001 |
| 21.25 | 0.002 | 0.001 | 0.001 | 0.001 | 0.001 | 0.001 |
| 21.75 | 0.001 | 0.001 | 0.001 | 0.001 | 0.001 | 0.001 |
| 22.25 | 0.000 | 0.000 | 0.001 | 0.001 | 0.001 | 0.001 |
| 22.75 | 0.000 | 0.000 | 0.000 | 0.001 | 0.001 | 0.001 |
| 23.25 | 0.000 | 0.000 | 0.000 | 0.000 | 0.001 | 0.001 |
| 23.75 | 0.000 | 0.000 | 0.000 | 0.000 | 0.000 | 0.001 |
| 24.25 | 0.000 | 0.000 | 0.000 | 0.000 | 0.000 | 0.001 |

The spectrum of Er in 1/THz, smoothed by a Gaussian of σ = 0.30 THz, up to 25.2 THz and without the empty rows:

| THz | Harmonic | 300 K | 675 K | 1050 K | 1425 K | 1800 K |
| --- | --- | --- | --- | --- | --- | --- |
| 0.25 | 0.011 | 0.000 | 0.000 | 0.001 | 0.001 | 0.002 |
| 0.75 | 0.001 | 0.001 | 0.002 | 0.004 | 0.008 | 0.012 |
| 1.25 | 0.005 | 0.010 | 0.021 | 0.035 | 0.050 | 0.068 |
| 1.75 | 0.074 | 0.076 | 0.116 | 0.138 | 0.145 | 0.173 |
| 2.25 | 0.181 | 0.160 | 0.197 | 0.219 | 0.225 | 0.261 |
| 2.75 | 0.203 | 0.246 | 0.262 | 0.309 | 0.343 | 0.362 |
| 3.25 | 0.346 | 0.382 | 0.388 | 0.370 | 0.358 | 0.322 |
| 3.75 | 0.378 | 0.341 | 0.302 | 0.258 | 0.224 | 0.193 |
| 4.25 | 0.200 | 0.182 | 0.163 | 0.146 | 0.142 | 0.132 |
| 4.75 | 0.118 | 0.113 | 0.111 | 0.105 | 0.109 | 0.104 |
| 5.25 | 0.094 | 0.090 | 0.082 | 0.084 | 0.087 | 0.079 |
| 5.75 | 0.061 | 0.080 | 0.077 | 0.073 | 0.068 | 0.061 |
| 6.25 | 0.080 | 0.085 | 0.067 | 0.058 | 0.050 | 0.048 |
| 6.75 | 0.057 | 0.056 | 0.046 | 0.041 | 0.035 | 0.034 |
| 7.25 | 0.038 | 0.034 | 0.031 | 0.027 | 0.026 | 0.025 |
| 7.75 | 0.025 | 0.024 | 0.022 | 0.020 | 0.020 | 0.019 |
| 8.25 | 0.019 | 0.019 | 0.017 | 0.017 | 0.017 | 0.016 |
| 8.75 | 0.013 | 0.015 | 0.013 | 0.015 | 0.014 | 0.013 |
| 9.25 | 0.012 | 0.012 | 0.012 | 0.012 | 0.011 | 0.010 |
| 9.75 | 0.010 | 0.010 | 0.010 | 0.010 | 0.009 | 0.008 |
| 10.25 | 0.008 | 0.008 | 0.008 | 0.008 | 0.007 | 0.007 |
| 10.75 | 0.007 | 0.007 | 0.006 | 0.006 | 0.006 | 0.006 |
| 11.25 | 0.006 | 0.005 | 0.005 | 0.005 | 0.005 | 0.005 |
| 11.75 | 0.004 | 0.004 | 0.004 | 0.005 | 0.005 | 0.005 |
| 12.25 | 0.003 | 0.004 | 0.004 | 0.004 | 0.004 | 0.004 |
| 12.75 | 0.004 | 0.004 | 0.004 | 0.004 | 0.004 | 0.004 |
| 13.25 | 0.004 | 0.004 | 0.004 | 0.004 | 0.003 | 0.003 |
| 13.75 | 0.004 | 0.004 | 0.004 | 0.003 | 0.003 | 0.003 |
| 14.25 | 0.004 | 0.003 | 0.003 | 0.003 | 0.002 | 0.002 |
| 14.75 | 0.003 | 0.002 | 0.002 | 0.002 | 0.002 | 0.002 |
| 15.25 | 0.002 | 0.002 | 0.002 | 0.002 | 0.002 | 0.002 |
| 15.75 | 0.002 | 0.002 | 0.002 | 0.002 | 0.002 | 0.002 |
| 16.25 | 0.001 | 0.002 | 0.002 | 0.001 | 0.001 | 0.001 |
| 16.75 | 0.002 | 0.002 | 0.001 | 0.001 | 0.001 | 0.001 |
| 17.25 | 0.001 | 0.001 | 0.001 | 0.001 | 0.001 | 0.001 |
| 17.75 | 0.001 | 0.001 | 0.001 | 0.001 | 0.001 | 0.001 |
| 18.25 | 0.001 | 0.001 | 0.001 | 0.001 | 0.001 | 0.001 |
| 18.75 | 0.001 | 0.001 | 0.001 | 0.001 | 0.001 | 0.001 |
| 19.25 | 0.001 | 0.001 | 0.001 | 0.001 | 0.001 | 0.001 |
| 19.75 | 0.001 | 0.001 | 0.001 | 0.001 | 0.001 | 0.001 |
| 20.25 | 0.000 | 0.001 | 0.001 | 0.001 | 0.001 | 0.001 |
| 20.75 | 0.000 | 0.001 | 0.001 | 0.000 | 0.000 | 0.001 |
| 21.25 | 0.001 | 0.001 | 0.000 | 0.000 | 0.000 | 0.000 |
| 21.75 | 0.001 | 0.000 | 0.000 | 0.000 | 0.000 | 0.000 |

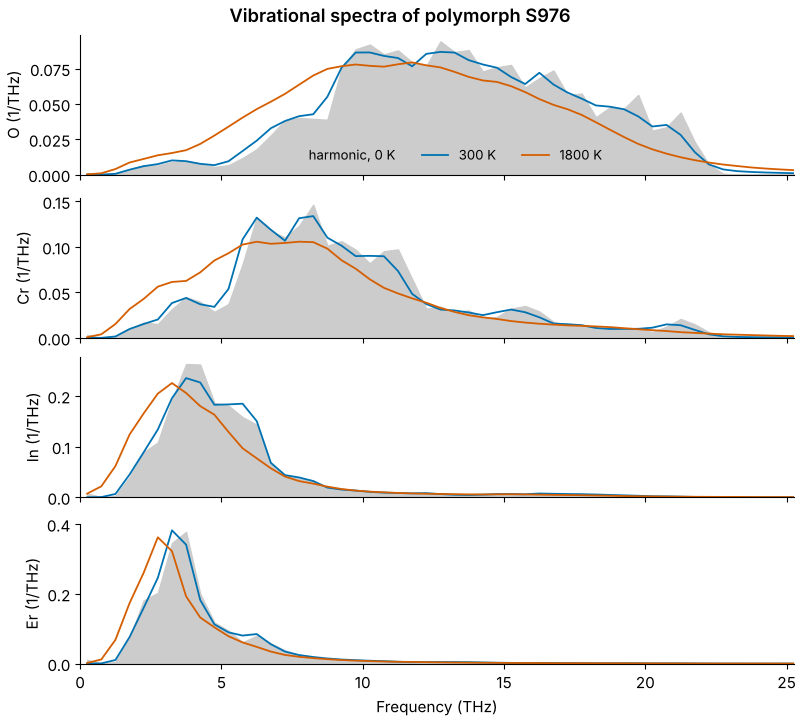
Each element's vibrational spectrum in polymorph S976, from its velocities at 300 and 1800 K, over the harmonic spectrum of the same box at 0 K (grey). Each curve has an area of 1.

Each element's mean frequency is the first moment of its spectrum before smoothing, from 0.2 THz to a quarter above the highest harmonic mode. Broad tails count in it, so it can rise while the peaks fall. The table has it in THz, with the error from the scatter between parts of the run, and its change from the harmonic one.

| Element | Harmonic | 300 K | 675 K | 1050 K | 1425 K | 1800 K |
| --- | --- | --- | --- | --- | --- | --- |
| O | 13.45 | 13.30 ± 0.04 (−1.1%) | 12.87 ± 0.03 (−4.3%) | 12.49 ± 0.04 (−7.1%) | 12.22 ± 0.03 (−9.1%) | 12.04 ± 0.02 (−10.4%) |
| Cr | 9.55 | 9.39 ± 0.10 (−1.7%) | 9.04 ± 0.02 (−5.3%) | 8.80 ± 0.02 (−7.9%) | 8.56 ± 0.02 (−10.3%) | 8.54 ± 0.03 (−10.6%) |
| In | 5.33 | 5.38 ± 0.06 (+1.0%) | 5.14 ± 0.01 (−3.4%) | 4.96 ± 0.02 (−6.8%) | 4.87 ± 0.02 (−8.5%) | 4.75 ± 0.03 (−10.8%) |
| Er | 4.29 | 4.32 ± 0.03 (+0.8%) | 4.14 ± 0.02 (−3.4%) | 4.02 ± 0.03 (−6.2%) | 3.94 ± 0.01 (−8.1%) | 3.82 ± 0.05 (−11.1%) |

## The melt of ErCrInO5

Classical molecular dynamics of the melt in a learned interatomic potential, with diffusion from mean squared displacements and viscosity from the Green–Kubo relation. A melt has no memory of a polymorph, so this holds for the composition. The box holds 288 atoms for 82 ps, so the melt cannot part into two liquids or lose a gas as a real one might, and diffusion in so small a box is somewhat too slow. The nuclei are classical, and the potential has no explicit electrons.

A box of 288 atoms was melted at 2680 K and drawn out into a cube. Copies were run at 1.05, 1.2 and 1.35 times 1970 K, from which a slab of polymorph S976 showed signs of melting beside its melt in the runs on the crystal. The melting point may lie well below that. Each settled for 12 ps and was measured for 20 ps at zero pressure, and then ran for 50 ps at its mean volume with a weak thermostat. The time step was 2 fs.

A run is left out if it swelled to over 2.5 times the volume of the crystal at rest, as when something boils off, or if its volume drifted steadily by over 6% from the first three tenths of the measured stretch to the last three. So is any run hotter than one that swelled.

| T (K) | Volume over the crystal's | Drift (%) | Kept |
| --- | --- | --- | --- |
| 2070 | 1.24 ± 0.01 | 1.0 | yes |
| 2360 | 1.29 ± 0.01 | 0.5 | yes |
| 2660 | 1.34 ± 0.02 | 1.8 | yes |

### Density and heat capacity

The enthalpy is measured from the crystal at rest, whose volume is 11.11 Å³ per atom. Errors are from five blocks, and are doubled, since a melt's blocks are correlated. The density is 1.66054 × 51.759/V, where 51.759 is the mean atomic mass.

| T set (K) | T found (K) | Enthalpy (meV/atom) | V (Å³/atom) | Density (g/cm³) |
| --- | --- | --- | --- | --- |
| 2070 | 2102 | 746.9 ± 8.8 | 13.75 ± 0.10 | 6.251 ± 0.045 |
| 2360 | 2379 | 865.8 ± 19.7 | 14.29 ± 0.04 | 6.013 ± 0.017 |
| 2660 | 2668 | 983.4 ± 21.8 | 14.90 ± 0.21 | 5.768 ± 0.083 |

A melt that is still settling, or boiling, shows a drift. These are successive tenths of each measured stretch, as the enthalpy and V.

| Tenth | 2070 K | 2360 K | 2660 K |
| --- | --- | --- | --- |
| 1 | 777.4, 13.62 | 815.2, 14.13 | 999.5, 14.79 |
| 2 | 739.2, 13.52 | 841.1, 14.37 | 1037.4, 14.83 |
| 3 | 735.8, 13.77 | 860.5, 14.14 | 1015.1, 14.92 |
| 4 | 729.2, 13.81 | 891.8, 14.56 | 947.3, 14.72 |
| 5 | 744.7, 13.88 | 875.5, 14.38 | 934.7, 14.60 |
| 6 | 761.2, 13.82 | 862.4, 14.29 | 965.2, 14.63 |
| 7 | 755.7, 13.76 | 873.7, 14.22 | 976.3, 15.14 |
| 8 | 737.7, 13.68 | 897.2, 14.30 | 997.7, 14.85 |
| 9 | 739.7, 13.81 | 874.6, 14.10 | 983.3, 15.24 |
| 10 | 748.5, 13.82 | 866.0, 14.45 | 977.4, 15.26 |

A straight line's slope is Σ (T − T̄) y / Σ (T − T̄)², with the temperatures found, and its error is from the points' errors or their scatter, whichever is larger. With y = ln V the expansion is 22.76/160202 = 142 ± 28 × 10⁻⁶/K, and with y the enthalpy the heat capacity is 66923/160202 = 0.4177 meV/K per atom, or 4.85 ± 0.48 k.

### Structure

g(r) is the density of one element's atoms at a distance r from another's, over their mean density. It was gathered in steps of 0.05 Å, and is printed in steps of 0.1 Å from the first that isn't empty.

At 2070 K:

| r (Å) | O–O | O–Cr | O–In | O–Er | Cr–Cr | Cr–In | Cr–Er | In–In | In–Er | Er–Er |
| --- | --- | --- | --- | --- | --- | --- | --- | --- | --- | --- |
| 1.45 | 0 | 0.03 | 0 | 0 | 0 | 0 | 0 | 0 | 0 | 0 |
| 1.55 | 0 | 0.79 | 0 | 0 | 0 | 0 | 0 | 0 | 0 | 0 |
| 1.65 | 0 | 3.18 | 0 | 0 | 0 | 0 | 0 | 0 | 0 | 0 |
| 1.75 | 0 | 5.19 | 0.04 | 0 | 0 | 0 | 0 | 0 | 0 | 0 |
| 1.85 | 0 | 5.16 | 0.64 | 0.07 | 0 | 0 | 0 | 0 | 0 | 0 |
| 1.95 | 0 | 3.77 | 2.61 | 0.71 | 0 | 0 | 0 | 0 | 0 | 0 |
| 2.05 | 0.01 | 2.50 | 4.21 | 2.21 | 0 | 0 | 0 | 0 | 0 | 0 |
| 2.15 | 0.05 | 1.44 | 4.01 | 3.59 | 0 | 0 | 0 | 0 | 0 | 0 |
| 2.25 | 0.19 | 0.74 | 2.91 | 3.80 | 0.01 | 0 | 0 | 0 | 0 | 0 |
| 2.35 | 0.46 | 0.50 | 1.85 | 3.20 | 0.05 | 0 | 0 | 0 | 0 | 0 |
| 2.45 | 0.88 | 0.32 | 1.17 | 2.35 | 0.12 | 0.01 | 0 | 0 | 0 | 0 |
| 2.55 | 1.36 | 0.25 | 0.85 | 1.62 | 0.29 | 0.04 | 0 | 0.01 | 0 | 0 |
| 2.65 | 1.71 | 0.23 | 0.62 | 1.17 | 0.70 | 0.13 | 0.04 | 0.02 | 0 | 0 |
| 2.75 | 1.93 | 0.21 | 0.51 | 0.83 | 0.96 | 0.34 | 0.21 | 0.12 | 0.03 | 0.01 |
| 2.85 | 1.97 | 0.22 | 0.45 | 0.61 | 1.33 | 0.74 | 0.48 | 0.28 | 0.11 | 0 |
| 2.95 | 1.91 | 0.27 | 0.44 | 0.52 | 1.46 | 1.16 | 1.10 | 0.58 | 0.27 | 0.06 |
| 3.05 | 1.72 | 0.33 | 0.42 | 0.47 | 1.48 | 1.62 | 1.73 | 1.05 | 0.64 | 0.11 |
| 3.15 | 1.50 | 0.42 | 0.46 | 0.45 | 1.34 | 1.90 | 2.29 | 1.62 | 1.07 | 0.40 |
| 3.25 | 1.32 | 0.49 | 0.50 | 0.41 | 1.39 | 2.18 | 2.64 | 2.14 | 1.60 | 0.71 |
| 3.35 | 1.18 | 0.58 | 0.54 | 0.44 | 1.23 | 2.07 | 2.65 | 2.39 | 2.01 | 1.28 |
| 3.45 | 1.08 | 0.71 | 0.60 | 0.48 | 1.34 | 2.12 | 2.62 | 2.41 | 2.30 | 1.72 |
| 3.55 | 0.94 | 0.80 | 0.66 | 0.52 | 1.28 | 1.99 | 2.23 | 2.17 | 2.37 | 1.90 |
| 3.65 | 0.89 | 0.91 | 0.72 | 0.58 | 0.97 | 1.66 | 2.18 | 2.26 | 2.44 | 2.07 |
| 3.75 | 0.84 | 1.04 | 0.78 | 0.65 | 0.82 | 1.52 | 1.91 | 1.98 | 2.17 | 1.96 |
| 3.85 | 0.83 | 1.09 | 0.86 | 0.74 | 0.78 | 1.34 | 1.73 | 1.75 | 2.04 | 2.02 |
| 3.95 | 0.81 | 1.21 | 0.95 | 0.83 | 0.67 | 1.06 | 1.46 | 1.54 | 1.84 | 1.91 |
| 4.05 | 0.78 | 1.29 | 1.01 | 0.92 | 0.61 | 0.93 | 1.21 | 1.15 | 1.62 | 1.77 |
| 4.15 | 0.78 | 1.36 | 1.06 | 1.00 | 0.61 | 0.78 | 1.05 | 0.93 | 1.27 | 1.56 |
| 4.25 | 0.80 | 1.37 | 1.15 | 1.12 | 0.64 | 0.67 | 0.80 | 0.82 | 1.13 | 1.34 |
| 4.35 | 0.81 | 1.41 | 1.21 | 1.21 | 0.58 | 0.62 | 0.70 | 0.67 | 0.89 | 1.18 |
| 4.45 | 0.81 | 1.35 | 1.25 | 1.20 | 0.69 | 0.63 | 0.61 | 0.61 | 0.74 | 0.91 |
| 4.55 | 0.82 | 1.30 | 1.32 | 1.33 | 0.70 | 0.59 | 0.58 | 0.50 | 0.68 | 0.82 |
| 4.65 | 0.83 | 1.20 | 1.33 | 1.33 | 0.81 | 0.63 | 0.54 | 0.55 | 0.56 | 0.70 |
| 4.75 | 0.86 | 1.14 | 1.31 | 1.35 | 0.83 | 0.58 | 0.58 | 0.49 | 0.59 | 0.57 |
| 4.85 | 0.92 | 1.06 | 1.25 | 1.33 | 0.88 | 0.64 | 0.54 | 0.50 | 0.56 | 0.58 |
| 4.95 | 0.98 | 1.00 | 1.20 | 1.27 | 0.85 | 0.67 | 0.53 | 0.56 | 0.51 | 0.50 |
| 5.05 | 1.01 | 0.95 | 1.15 | 1.22 | 1.02 | 0.74 | 0.62 | 0.60 | 0.54 | 0.48 |
| 5.15 | 1.07 | 0.92 | 1.09 | 1.16 | 1.07 | 0.75 | 0.64 | 0.60 | 0.52 | 0.56 |
| 5.25 | 1.10 | 0.93 | 1.04 | 1.08 | 1.16 | 0.88 | 0.73 | 0.63 | 0.57 | 0.57 |
| 5.35 | 1.14 | 0.90 | 0.99 | 1.05 | 1.18 | 0.90 | 0.81 | 0.68 | 0.64 | 0.53 |
| 5.45 | 1.14 | 0.89 | 0.94 | 0.99 | 1.15 | 0.95 | 0.82 | 0.71 | 0.71 | 0.62 |
| 5.55 | 1.15 | 0.88 | 0.91 | 0.97 | 1.25 | 1.11 | 0.92 | 0.86 | 0.77 | 0.65 |
| 5.65 | 1.14 | 0.87 | 0.89 | 0.91 | 1.25 | 1.10 | 1.01 | 0.94 | 0.86 | 0.74 |
| 5.75 | 1.12 | 0.88 | 0.89 | 0.89 | 1.21 | 1.23 | 1.08 | 1.01 | 0.92 | 0.78 |
| 5.85 | 1.10 | 0.88 | 0.87 | 0.87 | 1.24 | 1.15 | 1.14 | 1.08 | 1.04 | 0.96 |
| 5.95 | 1.06 | 0.89 | 0.86 | 0.86 | 1.21 | 1.23 | 1.20 | 1.15 | 1.12 | 1.03 |

At 2360 K:

| r (Å) | O–O | O–Cr | O–In | O–Er | Cr–Cr | Cr–In | Cr–Er | In–In | In–Er | Er–Er |
| --- | --- | --- | --- | --- | --- | --- | --- | --- | --- | --- |
| 1.45 | 0 | 0.07 | 0 | 0 | 0 | 0 | 0 | 0 | 0 | 0 |
| 1.55 | 0 | 1.00 | 0 | 0 | 0 | 0 | 0 | 0 | 0 | 0 |
| 1.65 | 0 | 3.46 | 0 | 0 | 0 | 0 | 0 | 0 | 0 | 0 |
| 1.75 | 0 | 5.26 | 0.07 | 0 | 0 | 0 | 0 | 0 | 0 | 0 |
| 1.85 | 0 | 5.12 | 0.79 | 0.11 | 0 | 0 | 0 | 0 | 0 | 0 |
| 1.95 | 0 | 3.65 | 2.71 | 0.84 | 0 | 0 | 0 | 0 | 0 | 0 |
| 2.05 | 0.02 | 2.32 | 4.17 | 2.35 | 0 | 0 | 0 | 0 | 0 | 0 |
| 2.15 | 0.07 | 1.37 | 3.93 | 3.66 | 0 | 0 | 0 | 0 | 0 | 0 |
| 2.25 | 0.20 | 0.78 | 2.80 | 3.77 | 0 | 0 | 0 | 0 | 0 | 0 |
| 2.35 | 0.48 | 0.54 | 1.85 | 3.15 | 0.04 | 0 | 0 | 0 | 0 | 0 |
| 2.45 | 0.87 | 0.35 | 1.20 | 2.26 | 0.13 | 0.02 | 0 | 0 | 0 | 0 |
| 2.55 | 1.29 | 0.28 | 0.85 | 1.58 | 0.40 | 0.05 | 0.02 | 0 | 0 | 0 |
| 2.65 | 1.64 | 0.29 | 0.64 | 1.09 | 0.71 | 0.15 | 0.05 | 0.03 | 0.01 | 0.01 |
| 2.75 | 1.86 | 0.24 | 0.55 | 0.82 | 0.92 | 0.36 | 0.20 | 0.12 | 0.03 | 0 |
| 2.85 | 1.91 | 0.26 | 0.46 | 0.66 | 1.14 | 0.73 | 0.54 | 0.35 | 0.14 | 0.02 |
| 2.95 | 1.83 | 0.30 | 0.45 | 0.54 | 1.54 | 1.13 | 1.04 | 0.63 | 0.36 | 0.07 |
| 3.05 | 1.68 | 0.33 | 0.44 | 0.45 | 1.48 | 1.61 | 1.56 | 1.12 | 0.73 | 0.17 |
| 3.15 | 1.50 | 0.40 | 0.48 | 0.44 | 1.48 | 1.87 | 2.14 | 1.66 | 1.14 | 0.51 |
| 3.25 | 1.34 | 0.51 | 0.49 | 0.45 | 1.45 | 1.87 | 2.35 | 2.20 | 1.56 | 0.86 |
| 3.35 | 1.21 | 0.58 | 0.53 | 0.44 | 1.51 | 2.05 | 2.42 | 2.22 | 1.83 | 1.18 |
| 3.45 | 1.09 | 0.69 | 0.59 | 0.47 | 1.34 | 2.00 | 2.34 | 2.29 | 2.12 | 1.67 |
| 3.55 | 1.02 | 0.78 | 0.66 | 0.51 | 1.43 | 1.78 | 2.21 | 2.37 | 2.38 | 2.06 |
| 3.65 | 0.94 | 0.94 | 0.69 | 0.59 | 0.98 | 1.76 | 2.11 | 2.11 | 2.27 | 2.17 |
| 3.75 | 0.87 | 0.95 | 0.79 | 0.66 | 0.92 | 1.47 | 1.94 | 2.07 | 2.10 | 1.91 |
| 3.85 | 0.86 | 1.11 | 0.84 | 0.74 | 0.78 | 1.38 | 1.68 | 1.68 | 1.98 | 1.91 |
| 3.95 | 0.82 | 1.21 | 0.92 | 0.81 | 0.71 | 1.10 | 1.49 | 1.48 | 1.86 | 1.94 |
| 4.05 | 0.81 | 1.23 | 0.96 | 0.89 | 0.62 | 0.90 | 1.25 | 1.30 | 1.54 | 1.66 |
| 4.15 | 0.81 | 1.29 | 1.06 | 1.00 | 0.75 | 0.84 | 1.06 | 1.05 | 1.29 | 1.58 |
| 4.25 | 0.81 | 1.33 | 1.15 | 1.09 | 0.60 | 0.74 | 0.82 | 0.86 | 1.08 | 1.32 |
| 4.35 | 0.81 | 1.35 | 1.22 | 1.16 | 0.59 | 0.67 | 0.70 | 0.69 | 0.91 | 1.20 |
| 4.45 | 0.81 | 1.33 | 1.29 | 1.25 | 0.73 | 0.67 | 0.65 | 0.62 | 0.79 | 1.00 |
| 4.55 | 0.81 | 1.32 | 1.33 | 1.27 | 0.71 | 0.60 | 0.54 | 0.63 | 0.65 | 0.85 |
| 4.65 | 0.84 | 1.22 | 1.30 | 1.31 | 0.70 | 0.64 | 0.59 | 0.57 | 0.63 | 0.75 |
| 4.75 | 0.85 | 1.14 | 1.29 | 1.34 | 0.81 | 0.66 | 0.56 | 0.50 | 0.58 | 0.74 |
| 4.85 | 0.89 | 1.07 | 1.25 | 1.34 | 0.84 | 0.68 | 0.61 | 0.52 | 0.56 | 0.62 |
| 4.95 | 0.95 | 1.05 | 1.23 | 1.29 | 0.91 | 0.73 | 0.60 | 0.52 | 0.54 | 0.58 |
| 5.05 | 0.99 | 1.00 | 1.14 | 1.23 | 0.91 | 0.74 | 0.61 | 0.58 | 0.58 | 0.52 |
| 5.15 | 1.03 | 0.95 | 1.11 | 1.16 | 0.99 | 0.80 | 0.73 | 0.61 | 0.58 | 0.58 |
| 5.25 | 1.08 | 0.95 | 1.04 | 1.10 | 1.12 | 0.86 | 0.70 | 0.65 | 0.62 | 0.59 |
| 5.35 | 1.12 | 0.90 | 1.00 | 1.05 | 1.12 | 0.94 | 0.78 | 0.70 | 0.69 | 0.60 |
| 5.45 | 1.13 | 0.90 | 0.96 | 1.01 | 1.15 | 0.99 | 0.85 | 0.71 | 0.73 | 0.69 |
| 5.55 | 1.13 | 0.90 | 0.94 | 0.96 | 1.18 | 1.07 | 0.98 | 0.83 | 0.76 | 0.72 |
| 5.65 | 1.13 | 0.88 | 0.93 | 0.93 | 1.11 | 1.14 | 0.96 | 0.86 | 0.85 | 0.71 |
| 5.75 | 1.13 | 0.88 | 0.89 | 0.89 | 1.19 | 1.21 | 1.06 | 0.96 | 0.97 | 0.84 |
| 5.85 | 1.10 | 0.89 | 0.88 | 0.86 | 1.18 | 1.20 | 1.11 | 1.05 | 1.04 | 0.89 |
| 5.95 | 1.09 | 0.90 | 0.86 | 0.86 | 1.24 | 1.24 | 1.14 | 1.17 | 1.08 | 1.00 |

At 2660 K:

| r (Å) | O–O | O–Cr | O–In | O–Er | Cr–Cr | Cr–In | Cr–Er | In–In | In–Er | Er–Er |
| --- | --- | --- | --- | --- | --- | --- | --- | --- | --- | --- |
| 1.45 | 0 | 0.13 | 0 | 0 | 0 | 0 | 0 | 0 | 0 | 0 |
| 1.55 | 0 | 1.31 | 0 | 0 | 0 | 0 | 0 | 0 | 0 | 0 |
| 1.65 | 0 | 3.75 | 0 | 0 | 0 | 0 | 0 | 0 | 0 | 0 |
| 1.75 | 0 | 5.25 | 0.08 | 0.02 | 0 | 0 | 0 | 0 | 0 | 0 |
| 1.85 | 0 | 4.86 | 0.99 | 0.21 | 0 | 0 | 0 | 0 | 0 | 0 |
| 1.95 | 0 | 3.56 | 2.93 | 1.14 | 0 | 0 | 0 | 0 | 0 | 0 |
| 2.05 | 0.03 | 2.30 | 4.08 | 2.55 | 0 | 0 | 0 | 0 | 0 | 0 |
| 2.15 | 0.08 | 1.35 | 3.67 | 3.44 | 0.01 | 0 | 0 | 0 | 0 | 0 |
| 2.25 | 0.24 | 0.82 | 2.69 | 3.68 | 0.01 | 0 | 0 | 0 | 0 | 0 |
| 2.35 | 0.52 | 0.48 | 1.82 | 2.90 | 0.07 | 0 | 0 | 0 | 0 | 0 |
| 2.45 | 0.86 | 0.38 | 1.21 | 2.21 | 0.20 | 0.01 | 0 | 0 | 0 | 0 |
| 2.55 | 1.25 | 0.30 | 0.89 | 1.59 | 0.48 | 0.08 | 0.03 | 0.01 | 0 | 0 |
| 2.65 | 1.56 | 0.28 | 0.68 | 1.12 | 0.59 | 0.21 | 0.07 | 0.06 | 0.01 | 0 |
| 2.75 | 1.74 | 0.26 | 0.55 | 0.87 | 0.81 | 0.48 | 0.30 | 0.15 | 0.04 | 0 |
| 2.85 | 1.84 | 0.29 | 0.52 | 0.67 | 1.17 | 0.84 | 0.59 | 0.41 | 0.16 | 0.05 |
| 2.95 | 1.76 | 0.31 | 0.50 | 0.57 | 1.25 | 1.16 | 1.16 | 0.82 | 0.38 | 0.07 |
| 3.05 | 1.62 | 0.35 | 0.46 | 0.49 | 1.45 | 1.58 | 1.64 | 1.16 | 0.68 | 0.25 |
| 3.15 | 1.52 | 0.41 | 0.49 | 0.50 | 1.26 | 1.76 | 1.92 | 1.68 | 1.11 | 0.59 |
| 3.25 | 1.37 | 0.51 | 0.49 | 0.47 | 1.26 | 1.86 | 2.29 | 1.89 | 1.45 | 0.95 |
| 3.35 | 1.22 | 0.62 | 0.56 | 0.49 | 1.37 | 1.81 | 2.33 | 2.16 | 1.88 | 1.14 |
| 3.45 | 1.13 | 0.70 | 0.61 | 0.52 | 1.26 | 1.90 | 2.32 | 2.02 | 2.13 | 1.51 |
| 3.55 | 1.03 | 0.80 | 0.65 | 0.58 | 1.08 | 1.88 | 2.31 | 2.17 | 2.19 | 1.69 |
| 3.65 | 0.96 | 0.87 | 0.72 | 0.60 | 0.97 | 1.71 | 2.06 | 2.06 | 2.13 | 1.99 |
| 3.75 | 0.93 | 0.96 | 0.75 | 0.65 | 0.85 | 1.40 | 1.93 | 1.94 | 2.21 | 1.91 |
| 3.85 | 0.88 | 1.05 | 0.86 | 0.73 | 0.86 | 1.26 | 1.72 | 1.63 | 2.05 | 1.89 |
| 3.95 | 0.85 | 1.15 | 0.90 | 0.78 | 0.74 | 1.12 | 1.44 | 1.45 | 1.84 | 1.71 |
| 4.05 | 0.84 | 1.22 | 0.97 | 0.87 | 0.64 | 0.95 | 1.28 | 1.20 | 1.55 | 1.66 |
| 4.15 | 0.81 | 1.24 | 1.05 | 0.95 | 0.67 | 0.88 | 1.03 | 1.13 | 1.35 | 1.39 |
| 4.25 | 0.82 | 1.29 | 1.12 | 1.05 | 0.62 | 0.77 | 0.90 | 0.92 | 1.21 | 1.26 |
| 4.35 | 0.82 | 1.34 | 1.21 | 1.12 | 0.65 | 0.77 | 0.80 | 0.74 | 1.04 | 1.05 |
| 4.45 | 0.81 | 1.32 | 1.24 | 1.22 | 0.77 | 0.67 | 0.68 | 0.65 | 0.86 | 0.93 |
| 4.55 | 0.82 | 1.26 | 1.28 | 1.26 | 0.77 | 0.66 | 0.69 | 0.66 | 0.75 | 0.83 |
| 4.65 | 0.84 | 1.21 | 1.28 | 1.32 | 0.77 | 0.66 | 0.62 | 0.63 | 0.73 | 0.72 |
| 4.75 | 0.86 | 1.16 | 1.27 | 1.31 | 0.84 | 0.69 | 0.58 | 0.63 | 0.65 | 0.72 |
| 4.85 | 0.88 | 1.12 | 1.25 | 1.29 | 0.87 | 0.68 | 0.61 | 0.62 | 0.57 | 0.63 |
| 4.95 | 0.92 | 1.05 | 1.21 | 1.28 | 0.94 | 0.70 | 0.66 | 0.63 | 0.60 | 0.61 |
| 5.05 | 0.99 | 1.03 | 1.18 | 1.23 | 1.04 | 0.75 | 0.64 | 0.62 | 0.65 | 0.59 |
| 5.15 | 1.02 | 0.98 | 1.14 | 1.19 | 1.05 | 0.83 | 0.72 | 0.67 | 0.63 | 0.64 |
| 5.25 | 1.07 | 0.94 | 1.07 | 1.11 | 1.10 | 0.86 | 0.74 | 0.63 | 0.63 | 0.60 |
| 5.35 | 1.06 | 0.93 | 1.00 | 1.08 | 1.06 | 0.92 | 0.75 | 0.73 | 0.69 | 0.63 |
| 5.45 | 1.11 | 0.92 | 0.97 | 1.02 | 1.12 | 0.94 | 0.86 | 0.80 | 0.73 | 0.76 |
| 5.55 | 1.12 | 0.91 | 0.96 | 0.98 | 1.19 | 1.00 | 0.94 | 0.88 | 0.81 | 0.66 |
| 5.65 | 1.12 | 0.89 | 0.92 | 0.94 | 1.22 | 1.09 | 1.00 | 0.91 | 0.89 | 0.88 |
| 5.75 | 1.11 | 0.89 | 0.91 | 0.92 | 1.20 | 1.08 | 1.02 | 0.93 | 0.91 | 0.86 |
| 5.85 | 1.10 | 0.91 | 0.88 | 0.89 | 1.25 | 1.13 | 1.10 | 1.00 | 1.02 | 0.86 |
| 5.95 | 1.08 | 0.89 | 0.87 | 0.87 | 1.19 | 1.17 | 1.15 | 1.15 | 1.08 | 0.93 |

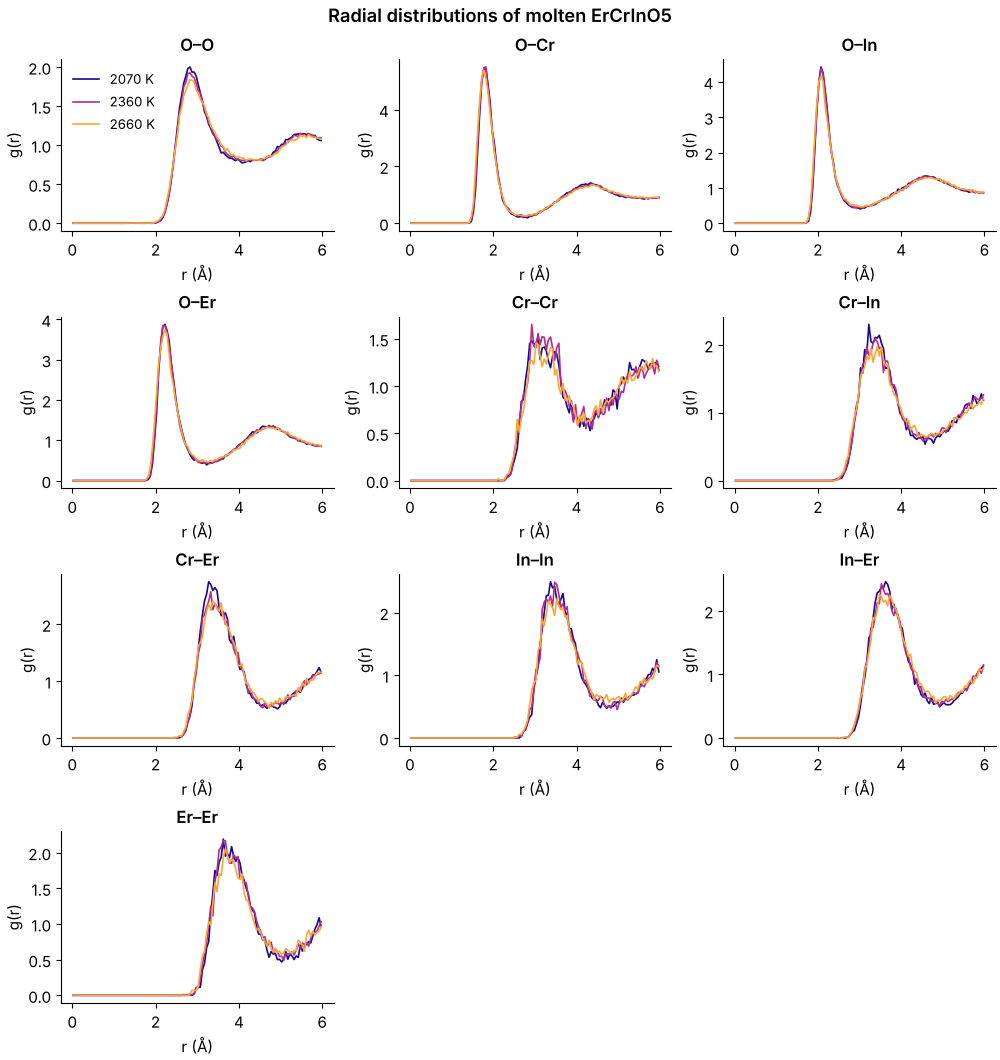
The radial distribution of each pair of elements in molten ErCrInO5, at 2070, 2360 and 2660 K.

The number of neighbours is the integral of 4πr²ρ g(r) out to the minimum after the first peak, on the finer steps. A peak under 0.8 doesn't count, and a pair is left out unless g(r), smoothed, then falls to under 1 and under 0.6 of the peak within the range gathered.

| T (K) | Pair | Peak (Å) | Height | Minimum (Å) | Of the second round the first | Of the first round the second |
| --- | --- | --- | --- | --- | --- | --- |
| 2070 | O–O | 2.83 | 2.0 | 4.15 | 13.03 | 13.03 |
| 2360 | O–O | 2.83 | 1.9 | 4.20 | 12.99 | 12.99 |
| 2660 | O–O | 2.83 | 1.8 | 4.45 | 14.52 | 14.52 |
| 2070 | O–Cr | 1.83 | 5.4 | 2.80 | 1.02 | 5.08 |
| 2360 | O–Cr | 1.83 | 5.5 | 2.80 | 0.99 | 4.96 |
| 2660 | O–Cr | 1.78 | 5.4 | 2.80 | 0.96 | 4.78 |
| 2070 | O–In | 2.08 | 4.4 | 3.05 | 1.18 | 5.91 |
| 2360 | O–In | 2.08 | 4.4 | 3.00 | 1.13 | 5.63 |
| 2660 | O–In | 2.08 | 4.1 | 3.10 | 1.13 | 5.67 |
| 2070 | O–Er | 2.23 | 3.9 | 3.25 | 1.43 | 7.16 |
| 2360 | O–Er | 2.18 | 3.8 | 3.30 | 1.41 | 7.03 |
| 2660 | O–Er | 2.23 | 3.7 | 3.30 | 1.36 | 6.81 |
| 2070 | Cr–Cr | 3.08 | 1.5 | 4.35 | 2.40 | 2.40 |
| 2360 | Cr–Cr | 3.08 | 1.6 | 4.35 | 2.44 | 2.44 |
| 2660 | Cr–Cr | 3.03 | 1.5 | 4.30 | 2.12 | 2.12 |
| 2070 | Cr–In | 3.48 | 2.1 | 4.80 | 3.82 | 3.82 |
| 2360 | Cr–In | 3.38 | 2.1 | 4.60 | 3.35 | 3.35 |
| 2660 | Cr–In | 3.43 | 2.0 | 4.60 | 3.22 | 3.22 |
| 2070 | Cr–Er | 3.28 | 2.7 | 4.95 | 4.67 | 4.67 |
| 2360 | Cr–Er | 3.33 | 2.6 | 4.70 | 4.03 | 4.03 |
| 2660 | Cr–Er | 3.38 | 2.4 | 4.75 | 3.99 | 3.99 |
| 2070 | In–In | 3.38 | 2.5 | 4.80 | 4.06 | 4.06 |
| 2360 | In–In | 3.48 | 2.5 | 4.80 | 4.00 | 4.00 |
| 2660 | In–In | 3.53 | 2.2 | 4.85 | 3.88 | 3.88 |
| 2070 | In–Er | 3.62 | 2.5 | 4.95 | 4.54 | 4.54 |
| 2360 | In–Er | 3.53 | 2.4 | 4.95 | 4.32 | 4.32 |
| 2660 | In–Er | 3.48 | 2.3 | 4.90 | 4.18 | 4.18 |
| 2070 | Er–Er | 3.62 | 2.2 | 5.05 | 4.39 | 4.39 |
| 2360 | Er–Er | 3.68 | 2.2 | 5.10 | 4.43 | 4.43 |
| 2660 | Er–Er | 3.68 | 2.1 | 5.05 | 3.98 | 3.98 |

### Diffusion

The mean squared displacement of O, in Å²:

| Time (ps) | 2070 K | 2360 K | 2660 K |
| --- | --- | --- | --- |
| 0.1 | 0.48 | 0.58 | 0.74 |
| 0.2 | 0.72 | 0.90 | 1.23 |
| 0.3 | 0.91 | 1.18 | 1.67 |
| 0.4 | 1.07 | 1.42 | 2.07 |
| 0.7 | 1.51 | 2.09 | 3.21 |
| 1.2 | 2.21 | 3.14 | 5.06 |
| 1.9 | 3.17 | 4.60 | 7.64 |
| 3.1 | 4.79 | 7.03 | 11.89 |
| 5.0 | 7.22 | 10.70 | 18.78 |
| 7.5 | 10.53 | 15.53 | 27.77 |
| 10.0 | 13.65 | 20.20 | 36.60 |
| 12.5 | 16.80 | 24.58 | 45.36 |
| 15.0 | 19.97 | 28.73 | 54.36 |
| 17.5 | 22.85 | 33.07 | 63.23 |
| 20.0 | 26.18 | 37.13 | 71.11 |

The mean squared displacement of Cr, in Å²:

| Time (ps) | 2070 K | 2360 K | 2660 K |
| --- | --- | --- | --- |
| 0.1 | 0.27 | 0.32 | 0.40 |
| 0.2 | 0.43 | 0.55 | 0.74 |
| 0.3 | 0.54 | 0.74 | 1.03 |
| 0.4 | 0.64 | 0.89 | 1.30 |
| 0.7 | 0.88 | 1.31 | 2.04 |
| 1.2 | 1.26 | 1.97 | 3.28 |
| 1.9 | 1.77 | 2.89 | 5.05 |
| 3.1 | 2.64 | 4.43 | 8.14 |
| 5.0 | 3.94 | 6.69 | 13.06 |
| 7.5 | 5.63 | 9.58 | 19.38 |
| 10.0 | 7.22 | 12.53 | 25.26 |
| 12.5 | 8.84 | 15.18 | 31.20 |
| 15.0 | 10.17 | 18.10 | 37.04 |
| 17.5 | 11.85 | 21.35 | 42.87 |
| 20.0 | 13.31 | 24.33 | 49.49 |

The mean squared displacement of In, in Å²:

| Time (ps) | 2070 K | 2360 K | 2660 K |
| --- | --- | --- | --- |
| 0.1 | 0.27 | 0.30 | 0.36 |
| 0.2 | 0.52 | 0.60 | 0.79 |
| 0.3 | 0.67 | 0.81 | 1.12 |
| 0.4 | 0.78 | 0.98 | 1.40 |
| 0.7 | 1.04 | 1.41 | 2.18 |
| 1.2 | 1.42 | 2.09 | 3.44 |
| 1.9 | 1.92 | 3.00 | 5.18 |
| 3.1 | 2.81 | 4.60 | 8.11 |
| 5.0 | 4.24 | 6.85 | 12.78 |
| 7.5 | 6.20 | 9.85 | 18.75 |
| 10.0 | 7.91 | 12.71 | 24.44 |
| 12.5 | 9.67 | 15.58 | 30.77 |
| 15.0 | 11.42 | 17.75 | 36.54 |
| 17.5 | 13.21 | 20.68 | 42.83 |
| 20.0 | 15.41 | 23.34 | 48.75 |

The mean squared displacement of Er, in Å²:

| Time (ps) | 2070 K | 2360 K | 2660 K |
| --- | --- | --- | --- |
| 0.1 | 0.21 | 0.24 | 0.27 |
| 0.2 | 0.45 | 0.53 | 0.64 |
| 0.3 | 0.58 | 0.71 | 0.92 |
| 0.4 | 0.66 | 0.84 | 1.15 |
| 0.7 | 0.87 | 1.20 | 1.79 |
| 1.2 | 1.20 | 1.74 | 2.82 |
| 1.9 | 1.61 | 2.44 | 4.29 |
| 3.1 | 2.27 | 3.67 | 6.84 |
| 5.0 | 3.28 | 5.47 | 10.83 |
| 7.5 | 4.60 | 7.69 | 16.24 |
| 10.0 | 5.90 | 9.80 | 21.49 |
| 12.5 | 7.27 | 11.71 | 26.74 |
| 15.0 | 8.50 | 13.84 | 32.01 |
| 17.5 | 9.65 | 15.54 | 37.68 |
| 20.0 | 11.05 | 17.25 | 44.17 |

D is a sixth of the slope between a tenth and four tenths of the run, with an error from resampling the atoms. The table has it in 10⁻⁵ cm²/s, which is a tenth of an Å²/ps.

| Element | 2070 K | 2360 K | 2660 K |
| --- | --- | --- | --- |
| O | 2.09 ± 0.09 | 2.93 ± 0.13 | 5.85 ± 0.30 |
| Cr | 1.04 ± 0.11 | 1.95 ± 0.20 | 4.00 ± 0.62 |
| In | 1.22 ± 0.12 | 1.81 ± 0.17 | 4.00 ± 0.44 |
| Er | 0.86 ± 0.09 | 1.31 ± 0.13 | 3.65 ± 0.37 |

### Ionic conductivity

If the ions moved independently with their nominal charges, σ would be Σ N q² D / (V kT), which is 16.02 S/cm when q is in e, D in Å²/ps, V in Å³ and kT in eV. At 2070 K that is 16.02 × (180 × 2² × 0.2092 + 36 × 6² × 0.1035 + 36 × 1² × 0.1216 + 36 × 3² × 0.0857)/(3960 × 0.1784) = 7.19 S/cm. Ions that are bound in a complex move together and carry less. So the second value uses the growth of the squared total dipole, Σ q r, between 1 and 3 ps, in the place of 6 t Σ N q² D. Its error is from five blocks.

| T (K) | Independent (S/cm) | Dipole's growth over 6 t V (e²/Å ps) | Together (S/cm) |
| --- | --- | --- | --- |
| 2070 | 7.19 ± 0.35 | 7.08e-2 ± 1.18e-2 | 6.36 ± 1.06 |
| 2360 | 9.81 ± 0.53 | 1.00e-1 ± 1.73e-2 | 7.89 ± 1.36 |
| 2660 | 17.47 ± 1.37 | 1.33e-1 ± 2.09e-2 | 9.30 ± 1.46 |

### Viscosity

The viscosity is V/kT times the integral of a shear stress's correlation with itself. Five independent shear stresses were followed, each in two halves of the run, and the error is the standard error of those ten. The table has the integral in mPa s against its upper limit.

| Limit (ps) | 2070 K | 2360 K | 2660 K |
| --- | --- | --- | --- |
| 0.2 | 4.20 ± 0.22 | 3.87 ± 0.25 | 3.34 ± 0.24 |
| 0.4 | 5.63 ± 0.39 | 5.15 ± 0.44 | 4.15 ± 0.45 |
| 0.6 | 6.47 ± 0.52 | 6.01 ± 0.57 | 4.64 ± 0.73 |
| 0.8 | 7.03 ± 0.69 | 6.60 ± 0.69 | 5.01 ± 0.93 |
| 1.0 | 7.45 ± 0.80 | 6.86 ± 0.85 | 5.36 ± 1.02 |
| 1.2 | 7.64 ± 0.89 | 7.31 ± 0.98 | 5.41 ± 1.06 |
| 1.4 | 7.71 ± 0.98 | 7.85 ± 1.13 | 5.66 ± 1.14 |
| 1.6 | 7.93 ± 1.15 | 8.19 ± 1.24 | 5.77 ± 1.18 |
| 1.8 | 8.02 ± 1.24 | 8.55 ± 1.31 | 5.83 ± 1.22 |
| 2.0 | 8.09 ± 1.39 | 8.90 ± 1.49 | 5.82 ± 1.29 |
| 2.2 | 8.15 ± 1.61 | 8.99 ± 1.66 | 6.05 ± 1.42 |
| 2.4 | 8.45 ± 1.71 | 9.18 ± 1.82 | 6.22 ± 1.49 |
| 2.6 | 8.55 ± 1.82 | 9.25 ± 1.89 | 6.40 ± 1.55 |
| 2.8 | 8.81 ± 1.90 | 9.35 ± 2.05 | 6.51 ± 1.68 |
| 3.0 | 8.95 ± 2.04 | 9.58 ± 2.16 | 6.64 ± 1.72 |
| 3.2 | 9.13 ± 2.21 | 9.91 ± 2.30 | 6.39 ± 1.75 |
| 3.4 | 9.31 ± 2.28 | 9.88 ± 2.41 | 6.25 ± 1.84 |
| 3.6 | 9.37 ± 2.34 | 9.88 ± 2.45 | 6.34 ± 1.92 |
| 3.8 | 9.44 ± 2.35 | 9.74 ± 2.45 | 6.22 ± 1.90 |
| 4.0 | 9.43 ± 2.37 | 9.53 ± 2.40 | 6.20 ± 1.90 |

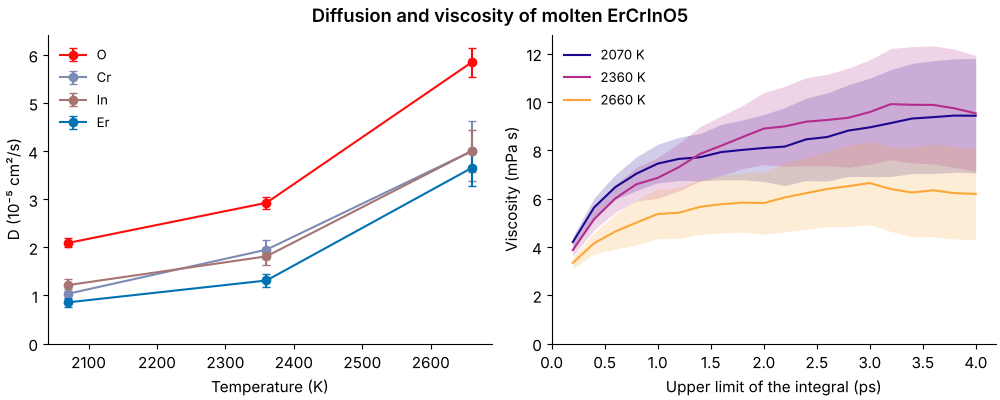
Each element's diffusion coefficient in molten ErCrInO5 against temperature (left), and the Green–Kubo integral of its shear stress with its standard error (right). Its noise grows with the limit, so a viscosity is read from the first stretch that rises by under 15%, if there is one, and leaves out any later drift.

Noise grows with the limit, so the value taken is the mean over the first stretch, from 0.6, 1, 1.4 or 2 ps to twice that, in which the integral rises by under 15%. Half that stretch's change is added to its error in quadrature. Failing such a stretch the last is used, and gives only a lower limit if the rise is larger than the error. At 2070 K it is 7.81 ± 1.12 mPa s, from 1 to 2 ps. At 2360 K it is 9.47 ± 2.12 mPa s, from 2 to 4 ps. At 2660 K it is 5.64 ± 1.17 mPa s, from 1 to 2 ps.

## Ion migration in ErCrInO5, polymorph S976

Barriers to a vacancy's hops by the climbing-image nudged elastic band, and its diffusion by molecular dynamics, in a learned interatomic potential that is given the cell's charge. It asks whether any ion moves easily enough to conduct. Only single vacancies are followed. Interstitials, the cost of making a vacancy, its trapping by dopants, grain boundaries and electronic conduction are left out, and the nuclei are classical. Runs with vacancies were made only for O, which needn't be the most mobile ion. No barrier was checked in DFT.

### The cell

The hops below are between the numbered atoms of the cell as the potential relaxed it.

Relaxed again in the learned potential, the cell has 32 atoms, with a = 5.243, b = 5.542 and c = 12.232 Å, α = 90.0°, β = 90.0° and γ = 90.0°. Its volume is 11.105 Å³ per atom, 0.2% more than in r²SCAN+rVV10. This is the smallest cell with its shortest edges, and all directions below refer to it.

(This table is printed above, under “Molecular dynamics of ErCrInO5, polymorph S976”.)

### Hops of an O vacancy

Taking out one O ion leaves a cell of charge +2, by the nominal charges, and that was given to the potential. The box was 3×2×1 cells, with 192 sites and a width of 11.1 Å. All energies are differences at one charge. In Pmn2_1 the cell's 20 O sites are of 6 kinds, with 156 distinct hops of up to 6.5 Å. The shortest, and any others needed to join the sites, were calculated, 31 in all. A longer hop, or a way through another element's sites, can be easier, so the barriers below are upper bounds in that respect.

For each hop both ends were relaxed, and a band of seven images between them was relaxed with its highest image climbing to the saddle, until no nudged force was over 0.03 eV/Å. Each band follows, with the moving ion's fractional coordinates. Energies are measured from the lowest point of all the bands, which is the vacancy's lowest form and can lie between two sites. A band can settle on a ridge or fail to converge, so those that failed, and those within 0.25 eV of the highest crossing, were tried twice more from other starts. The lowest is kept.

In hop 1 the ends merged: once they were relaxed, no atom differed by 0.5 Å between them. There is then no real hop, since the two sites share one split vacancy, and such a pair counts as joined.

Hop 2 takes the ion from the site of atom 13 in cell [0 0 0] to that of atom 5. At the highest image its neighbours are Cr at 1.75, Er at 2.18, Er at 2.22, O at 2.36, O at 2.38, O at 2.40 Å. The tries that converged had saddles at 1.208, 1.208 and 1.208 eV.

| Path (Å) | x | y | z | Energy (eV) |
| --- | --- | --- | --- | --- |
| 0.00 | 0.797 | 0.252 | 0.607 | 0.605 |
| 0.33 | 0.767 | 0.236 | 0.596 | 0.727 |
| 0.65 | 0.730 | 0.213 | 0.584 | 0.980 |
| 0.97 | 0.691 | 0.190 | 0.571 | 1.155 |
| 1.28 | 0.652 | 0.167 | 0.559 | 1.208 |
| 1.78 | 0.582 | 0.135 | 0.540 | 1.040 |
| 2.28 | 0.508 | 0.115 | 0.525 | 0.599 |
| 2.77 | 0.443 | 0.105 | 0.513 | 0.150 |
| 3.26 | 0.407 | 0.107 | 0.504 | 0.001 |

Hop 3 takes the ion from the site of atom 19 in cell [0 −1 0] to that of atom 13. At the highest image its neighbours are Cr at 1.71, Er at 2.13, O at 2.49, O at 2.57, O at 2.60, O at 2.81 Å. The tries that converged had saddles at 1.355, 1.355 and 1.355 eV.

| Path (Å) | x | y | z | Energy (eV) |
| --- | --- | --- | --- | --- |
| 0.00 | 0.720 | -0.187 | 0.611 | 0.001 |
| 0.36 | 0.736 | -0.148 | 0.612 | 0.133 |
| 0.71 | 0.756 | -0.098 | 0.615 | 0.500 |
| 1.07 | 0.773 | -0.043 | 0.617 | 0.919 |
| 1.43 | 0.789 | 0.016 | 0.619 | 1.238 |
| 1.80 | 0.803 | 0.077 | 0.619 | 1.355 |
| 2.22 | 0.814 | 0.146 | 0.618 | 1.153 |
| 2.66 | 0.816 | 0.209 | 0.615 | 0.748 |
| 3.11 | 0.814 | 0.252 | 0.607 | 0.576 |

Hop 4 takes the ion from the site of atom 14 in cell [0 0 0] to that of atom 13. At the highest image its neighbours are Er at 2.13, Er at 2.15, In at 2.41, In at 2.42, O at 2.52, O at 2.84 Å. The tries that converged had saddles at 0.833, 0.833 and 0.833 eV.

| Path (Å) | x | y | z | Energy (eV) |
| --- | --- | --- | --- | --- |
| 0.00 | 0.813 | 0.264 | 0.409 | 0.001 |
| 0.53 | 0.830 | 0.286 | 0.432 | 0.183 |
| 1.07 | 0.862 | 0.317 | 0.463 | 0.600 |
| 1.63 | 0.881 | 0.337 | 0.500 | 0.833 |
| 1.95 | 0.873 | 0.329 | 0.522 | 0.747 |
| 2.30 | 0.857 | 0.312 | 0.544 | 0.528 |
| 2.64 | 0.836 | 0.292 | 0.563 | 0.262 |
| 2.97 | 0.820 | 0.274 | 0.580 | 0.051 |
| 3.29 | 0.814 | 0.264 | 0.591 | 0.001 |

Hop 5 takes the ion from the site of atom 13 in cell [0 0 0] to that of atom 8. At the highest image its neighbours are Cr at 1.86, In at 2.28, O at 2.49, O at 2.57, Cr at 2.64, In at 2.65 Å. The tries that converged had saddles at 0.667, 0.667 and 0.667 eV.

| Path (Å) | x | y | z | Energy (eV) |
| --- | --- | --- | --- | --- |
| 0.00 | 0.808 | 0.247 | 0.620 | 0.257 |
| 0.41 | 0.814 | 0.226 | 0.642 | 0.371 |
| 0.81 | 0.816 | 0.204 | 0.666 | 0.547 |
| 1.22 | 0.808 | 0.191 | 0.695 | 0.667 |
| 1.63 | 0.792 | 0.174 | 0.722 | 0.573 |
| 2.04 | 0.769 | 0.146 | 0.745 | 0.378 |
| 2.44 | 0.750 | 0.113 | 0.763 | 0.193 |
| 2.81 | 0.738 | 0.096 | 0.782 | 0.082 |
| 3.18 | 0.715 | 0.078 | 0.798 | 0.001 |

Hop 6 takes the ion from the site of atom 6 in cell [0 0 0] to that of atom 1. At the highest image its neighbours are Cr at 1.82, Er at 2.23, Er at 2.25, O at 2.46, O at 2.46, O at 2.65 Å. The tries that converged had saddles at 1.034, 1.034 and 1.034 eV.

| Path (Å) | x | y | z | Energy (eV) |
| --- | --- | --- | --- | --- |
| 0.00 | 0.909 | 0.894 | 0.004 | 0.001 |
| 0.67 | 0.913 | 0.897 | 0.004 | 0.193 |
| 1.35 | 0.916 | 0.894 | 0.006 | 0.337 |
| 2.02 | 0.912 | 0.890 | 0.008 | 0.556 |
| 2.68 | 0.884 | 0.851 | 0.039 | 0.983 |
| 3.33 | 0.845 | 0.790 | 0.074 | 1.034 |
| 3.99 | 0.833 | 0.723 | 0.112 | 0.987 |
| 4.63 | 0.867 | 0.665 | 0.150 | 0.829 |
| 5.27 | 0.892 | 0.615 | 0.176 | 0.606 |

Hop 7 takes the ion from the site of atom 7 in cell [0 1 0] to that of atom 1. At the highest image its neighbours are Cr at 1.80, In at 2.40, Cr at 2.50, O at 2.54, O at 2.58, O at 2.68 Å. The tries that converged had saddles at 1.146, 1.146 and 1.182 eV.

| Path (Å) | x | y | z | Energy (eV) |
| --- | --- | --- | --- | --- |
| 0.00 | 0.697 | 1.076 | 0.191 | 0.000 |
| 0.62 | 0.702 | 1.066 | 0.191 | 0.180 |
| 1.25 | 0.709 | 1.050 | 0.191 | 0.301 |
| 1.89 | 0.715 | 1.022 | 0.193 | 0.546 |
| 2.54 | 0.729 | 0.942 | 0.195 | 0.862 |
| 3.17 | 0.756 | 0.845 | 0.194 | 1.146 |
| 3.70 | 0.800 | 0.770 | 0.199 | 0.869 |
| 4.22 | 0.848 | 0.703 | 0.195 | 0.418 |
| 4.73 | 0.888 | 0.649 | 0.184 | 0.257 |

Hop 8 takes the ion from the site of atom 18 in cell [0 −1 0] to that of atom 5. At the highest image its neighbours are Cr at 1.77, O at 2.50, O at 2.51, Er at 2.54, O at 2.55, Er at 2.63 Å. The tries that converged had saddles at 1.113, 1.113 and 1.113 eV.

| Path (Å) | x | y | z | Energy (eV) |
| --- | --- | --- | --- | --- |
| 0.00 | 0.712 | -0.208 | 0.386 | 0.606 |
| 0.35 | 0.685 | -0.188 | 0.392 | 0.638 |
| 0.71 | 0.649 | -0.162 | 0.406 | 0.713 |
| 1.07 | 0.609 | -0.131 | 0.422 | 0.882 |
| 1.45 | 0.567 | -0.097 | 0.438 | 1.044 |
| 1.84 | 0.523 | -0.060 | 0.452 | 1.113 |
| 2.27 | 0.481 | -0.011 | 0.467 | 0.986 |
| 2.70 | 0.449 | 0.045 | 0.478 | 0.717 |
| 3.15 | 0.421 | 0.093 | 0.487 | 0.577 |

Hop 9 takes the ion from the site of atom 7 in cell [0 1 0] to that of atom 6. At the highest image its neighbours are Cr at 1.74, Er at 2.16, O at 2.53, O at 2.54, O at 2.71, O at 3.00 Å. The tries that converged had saddles at 0.996, 0.996 and 0.996 eV.

| Path (Å) | x | y | z | Energy (eV) |
| --- | --- | --- | --- | --- |
| 0.00 | 0.724 | 1.063 | 0.189 | 0.606 |
| 0.49 | 0.749 | 1.056 | 0.162 | 0.718 |
| 0.98 | 0.783 | 1.038 | 0.132 | 0.887 |
| 1.48 | 0.820 | 1.009 | 0.101 | 0.996 |
| 1.82 | 0.844 | 0.982 | 0.080 | 0.936 |
| 2.17 | 0.868 | 0.952 | 0.060 | 0.748 |
| 2.53 | 0.892 | 0.924 | 0.040 | 0.520 |
| 2.89 | 0.908 | 0.908 | 0.020 | 0.407 |
| 3.26 | 0.921 | 0.898 | 0.004 | 0.257 |

Hop 10 takes the ion from the site of atom 20 in cell [0 0 −1] to that of atom 17. At the highest image its neighbours are Er at 2.15, Er at 2.20, Cr at 2.32, Cr at 2.34, O at 2.42, O at 2.77 Å.

| Path (Å) | x | y | z | Energy (eV) |
| --- | --- | --- | --- | --- |
| 0.00 | 0.220 | 0.209 | -0.103 | 0.576 |
| 0.44 | 0.210 | 0.196 | -0.087 | 0.710 |
| 0.89 | 0.189 | 0.178 | -0.063 | 1.112 |
| 1.36 | 0.170 | 0.164 | -0.033 | 1.734 |
| 1.81 | 0.163 | 0.161 | 0.000 | 2.006 |
| 2.26 | 0.169 | 0.163 | 0.032 | 1.746 |
| 2.70 | 0.187 | 0.176 | 0.061 | 1.144 |
| 3.16 | 0.209 | 0.195 | 0.085 | 0.726 |
| 3.63 | 0.221 | 0.209 | 0.103 | 0.576 |

Hop 11 takes the ion from the site of atom 19 in cell [0 −1 0] to that of atom 8. At the highest image its neighbours are Cr at 1.61, O at 2.48, O at 2.49, Cr at 2.59, O at 2.63, O at 2.89 Å. The tries that converged had saddles at 1.430, 1.174 and 1.430 eV.

| Path (Å) | x | y | z | Energy (eV) |
| --- | --- | --- | --- | --- |
| 0.00 | 0.699 | -0.205 | 0.613 | 0.256 |
| 0.46 | 0.699 | -0.186 | 0.637 | 0.446 |
| 0.92 | 0.695 | -0.156 | 0.668 | 1.022 |
| 1.39 | 0.673 | -0.123 | 0.689 | 1.087 |
| 1.86 | 0.672 | -0.081 | 0.720 | 1.174 |
| 2.27 | 0.675 | -0.036 | 0.743 | 1.121 |
| 2.68 | 0.706 | -0.019 | 0.762 | 0.947 |
| 3.10 | 0.711 | 0.030 | 0.781 | 0.681 |
| 3.53 | 0.703 | 0.076 | 0.794 | 0.576 |

Hop 12 takes the ion from the site of atom 17 in cell [0 0 0] to that of atom 12. At the highest image its neighbours are In at 2.02, Er at 2.12, Er at 2.22, O at 2.53, O at 2.66, O at 2.78 Å. The tries that converged had saddles at 1.510, 1.510 and 1.510 eV.

| Path (Å) | x | y | z | Energy (eV) |
| --- | --- | --- | --- | --- |
| 0.00 | 0.244 | 0.214 | 0.110 | 0.952 |
| 0.35 | 0.266 | 0.227 | 0.102 | 1.008 |
| 0.70 | 0.302 | 0.250 | 0.091 | 1.222 |
| 1.04 | 0.342 | 0.275 | 0.078 | 1.428 |
| 1.38 | 0.383 | 0.301 | 0.064 | 1.510 |
| 1.85 | 0.439 | 0.334 | 0.042 | 1.379 |
| 2.31 | 0.500 | 0.362 | 0.023 | 1.062 |
| 2.78 | 0.573 | 0.377 | 0.012 | 0.738 |
| 3.24 | 0.632 | 0.379 | 0.006 | 0.576 |

Hop 13 takes the ion from the site of atom 11 in cell [0 0 0] to that of atom 2. At the highest image its neighbours are In at 1.93, Er at 2.07, O at 2.55, O at 2.70, Cr at 2.79, Er at 2.86 Å.

| Path (Å) | x | y | z | Energy (eV) |
| --- | --- | --- | --- | --- |
| 0.00 | 0.138 | 0.611 | 0.501 | 0.000 |
| 0.61 | 0.147 | 0.610 | 0.497 | 0.175 |
| 1.21 | 0.151 | 0.607 | 0.494 | 0.286 |
| 1.80 | 0.157 | 0.599 | 0.489 | 0.513 |
| 2.41 | 0.180 | 0.563 | 0.471 | 0.910 |
| 3.02 | 0.222 | 0.499 | 0.442 | 1.740 |
| 3.64 | 0.273 | 0.444 | 0.407 | 2.146 |
| 4.32 | 0.337 | 0.423 | 0.365 | 1.575 |
| 5.00 | 0.388 | 0.406 | 0.331 | 0.952 |

Hop 14 takes the ion from the site of atom 19 in cell [0 0 0] to that of atom 4. At the highest image its neighbours are In at 2.06, Cr at 2.11, In at 2.28, O at 2.42, Cr at 2.44, O at 2.77 Å. The tries that converged had saddles at 1.196, 1.196 and 1.196 eV.

| Path (Å) | x | y | z | Energy (eV) |
| --- | --- | --- | --- | --- |
| 0.00 | 0.719 | 0.793 | 0.619 | 0.000 |
| 0.63 | 0.721 | 0.786 | 0.624 | 0.184 |
| 1.25 | 0.720 | 0.774 | 0.637 | 0.350 |
| 1.85 | 0.718 | 0.751 | 0.673 | 0.896 |
| 2.45 | 0.741 | 0.736 | 0.713 | 1.196 |
| 2.97 | 0.775 | 0.723 | 0.738 | 1.055 |
| 3.48 | 0.811 | 0.695 | 0.762 | 0.832 |
| 3.97 | 0.847 | 0.660 | 0.787 | 0.667 |
| 4.46 | 0.880 | 0.624 | 0.810 | 0.577 |

Hop 15 takes the ion from the site of atom 17 in cell [0 0 0] to that of atom 7. At the highest image its neighbours are Cr at 2.02, In at 2.12, Cr at 2.26, Er at 2.33, O at 2.45, O at 2.48 Å. The tries that converged had saddles at 1.412, 1.412 and 1.412 eV.

| Path (Å) | x | y | z | Energy (eV) |
| --- | --- | --- | --- | --- |
| 0.00 | 0.235 | 0.208 | 0.115 | 0.256 |
| 0.56 | 0.287 | 0.177 | 0.131 | 0.551 |
| 1.11 | 0.352 | 0.141 | 0.154 | 1.139 |
| 1.67 | 0.427 | 0.120 | 0.177 | 1.412 |
| 2.08 | 0.494 | 0.114 | 0.182 | 1.319 |
| 2.50 | 0.558 | 0.105 | 0.186 | 1.110 |
| 2.90 | 0.618 | 0.095 | 0.188 | 0.906 |
| 3.28 | 0.670 | 0.082 | 0.187 | 0.717 |
| 3.66 | 0.708 | 0.070 | 0.190 | 0.576 |

Hop 16 takes the ion from the site of atom 17 in cell [1 0 0] to that of atom 1. At the highest image its neighbours are In at 2.19, Cr at 2.20, Er at 2.28, In at 2.45, O at 2.52, O at 2.68 Å. The tries that converged had saddles at 1.374, 1.375 and 1.374 eV.

| Path (Å) | x | y | z | Energy (eV) |
| --- | --- | --- | --- | --- |
| 0.00 | 1.222 | 0.212 | 0.113 | 0.000 |
| 0.75 | 1.217 | 0.207 | 0.113 | 0.209 |
| 1.49 | 1.205 | 0.213 | 0.115 | 0.401 |
| 2.22 | 1.175 | 0.243 | 0.126 | 0.675 |
| 2.94 | 1.106 | 0.305 | 0.151 | 1.142 |
| 3.66 | 1.008 | 0.357 | 0.165 | 1.374 |
| 4.25 | 0.957 | 0.436 | 0.170 | 1.220 |
| 4.83 | 0.929 | 0.524 | 0.172 | 0.849 |
| 5.40 | 0.906 | 0.597 | 0.174 | 0.576 |

Hop 17 takes the ion from the site of atom 8 in cell [0 0 0] to that of atom 3. At the highest image its neighbours are Cr at 1.71, In at 1.96, O at 2.43, O at 2.44, O at 2.54, O at 3.13 Å.

| Path (Å) | x | y | z | Energy (eV) |
| --- | --- | --- | --- | --- |
| 0.00 | 0.717 | 0.077 | 0.798 | 0.000 |
| 0.78 | 0.713 | 0.056 | 0.807 | 0.217 |
| 1.57 | 0.704 | 0.060 | 0.808 | 0.451 |
| 2.38 | 0.675 | 0.098 | 0.798 | 0.882 |
| 3.20 | 0.589 | 0.155 | 0.770 | 1.567 |
| 4.03 | 0.508 | 0.226 | 0.747 | 2.147 |
| 4.60 | 0.448 | 0.287 | 0.722 | 1.661 |
| 5.18 | 0.408 | 0.349 | 0.697 | 0.600 |
| 5.75 | 0.389 | 0.386 | 0.678 | 0.256 |

Hop 18 takes the ion from the site of atom 17 in cell [1 0 0] to that of atom 7. At the highest image its neighbours are Cr at 1.67, In at 2.50, O at 2.52, O at 2.55, O at 2.71, Er at 2.76 Å. The tries that converged had saddles at 1.177, 1.178 and 1.178 eV.

| Path (Å) | x | y | z | Energy (eV) |
| --- | --- | --- | --- | --- |
| 0.00 | 1.215 | 0.203 | 0.115 | 0.257 |
| 0.49 | 1.152 | 0.212 | 0.125 | 0.444 |
| 0.99 | 1.069 | 0.213 | 0.135 | 0.776 |
| 1.49 | 0.983 | 0.202 | 0.144 | 1.050 |
| 1.98 | 0.902 | 0.179 | 0.157 | 1.177 |
| 2.34 | 0.848 | 0.154 | 0.168 | 1.090 |
| 2.70 | 0.798 | 0.126 | 0.178 | 0.915 |
| 3.07 | 0.756 | 0.095 | 0.191 | 0.693 |
| 3.44 | 0.718 | 0.069 | 0.198 | 0.576 |

Hop 19 takes the ion from the site of atom 13 in cell [−1 0 0] to that of atom 11. At the highest image its neighbours are In at 1.98, Er at 2.19, Er at 2.24, O at 2.44, O at 2.72, O at 2.89 Å. The tries that converged had saddles at 1.279, 1.278 and 1.279 eV.

| Path (Å) | x | y | z | Energy (eV) |
| --- | --- | --- | --- | --- |
| 0.00 | -0.174 | 0.272 | 0.607 | 0.952 |
| 0.38 | -0.147 | 0.298 | 0.596 | 1.053 |
| 0.75 | -0.111 | 0.331 | 0.581 | 1.222 |
| 1.11 | -0.075 | 0.364 | 0.565 | 1.278 |
| 1.57 | -0.027 | 0.409 | 0.544 | 1.158 |
| 2.02 | 0.020 | 0.455 | 0.527 | 0.875 |
| 2.47 | 0.066 | 0.508 | 0.515 | 0.509 |
| 2.91 | 0.103 | 0.565 | 0.509 | 0.148 |
| 3.36 | 0.136 | 0.608 | 0.504 | 0.001 |

Hop 20 takes the ion from the site of atom 15 in cell [0 −1 0] to that of atom 7. At the highest image its neighbours are Cr at 2.09, In at 2.22, Er at 2.24, O at 2.56, O at 2.62, O at 2.66 Å. The tries that converged had saddles at 1.373, 1.529 and 1.373 eV.

| Path (Å) | x | y | z | Energy (eV) |
| --- | --- | --- | --- | --- |
| 0.00 | 0.330 | -0.252 | 0.111 | 0.257 |
| 0.50 | 0.365 | -0.214 | 0.129 | 0.469 |
| 1.00 | 0.414 | -0.173 | 0.149 | 0.868 |
| 1.48 | 0.471 | -0.137 | 0.167 | 1.231 |
| 1.96 | 0.536 | -0.105 | 0.177 | 1.373 |
| 2.43 | 0.598 | -0.066 | 0.182 | 1.201 |
| 2.89 | 0.649 | -0.023 | 0.183 | 0.642 |
| 3.34 | 0.685 | 0.023 | 0.185 | 0.146 |
| 3.78 | 0.704 | 0.060 | 0.188 | 0.001 |

Hop 21 takes the ion from the site of atom 12 in cell [0 0 0] to that of atom 7. At the highest image its neighbours are In at 2.07, Cr at 2.12, Er at 2.22, O at 2.44, O at 2.57, O at 2.63 Å.

| Path (Å) | x | y | z | Energy (eV) |
| --- | --- | --- | --- | --- |
| 0.00 | 0.645 | 0.381 | 0.005 | 0.257 |
| 0.40 | 0.666 | 0.352 | 0.022 | 0.441 |
| 0.81 | 0.693 | 0.318 | 0.045 | 0.892 |
| 1.23 | 0.722 | 0.280 | 0.068 | 1.331 |
| 1.66 | 0.745 | 0.241 | 0.090 | 1.575 |
| 2.08 | 0.750 | 0.197 | 0.115 | 1.636 |
| 2.56 | 0.744 | 0.150 | 0.141 | 1.444 |
| 3.02 | 0.726 | 0.109 | 0.167 | 1.126 |
| 3.49 | 0.712 | 0.077 | 0.189 | 0.955 |

Hop 22 takes the ion from the site of atom 19 in cell [0 0 0] to that of atom 13. At the highest image its neighbours are In at 1.95, Er at 2.08, O at 2.34, In at 2.48, O at 2.63, O at 2.86 Å.

| Path (Å) | x | y | z | Energy (eV) |
| --- | --- | --- | --- | --- |
| 0.00 | 0.720 | 0.788 | 0.613 | 0.001 |
| 0.52 | 0.716 | 0.745 | 0.620 | 0.300 |
| 1.04 | 0.716 | 0.671 | 0.629 | 1.309 |
| 1.58 | 0.729 | 0.586 | 0.633 | 2.298 |
| 2.11 | 0.749 | 0.497 | 0.633 | 2.680 |
| 2.59 | 0.772 | 0.421 | 0.627 | 2.360 |
| 3.07 | 0.793 | 0.352 | 0.618 | 1.511 |
| 3.54 | 0.808 | 0.294 | 0.611 | 0.763 |
| 4.03 | 0.816 | 0.262 | 0.606 | 0.576 |

Hop 23 takes the ion from the site of atom 12 in cell [0 1 0] to that of atom 6. At the highest image its neighbours are Er at 2.08, Er at 2.19, Cr at 2.61, O at 2.62, O at 2.64, O at 2.64 Å.

| Path (Å) | x | y | z | Energy (eV) |
| --- | --- | --- | --- | --- |
| 0.00 | 0.654 | 1.373 | 0.000 | 0.606 |
| 0.44 | 0.685 | 1.333 | 0.000 | 0.753 |
| 0.86 | 0.730 | 1.283 | -0.001 | 1.340 |
| 1.27 | 0.776 | 1.230 | -0.001 | 2.070 |
| 1.70 | 0.821 | 1.175 | -0.001 | 2.385 |
| 2.13 | 0.861 | 1.116 | -0.001 | 2.089 |
| 2.58 | 0.892 | 1.048 | 0.000 | 1.560 |
| 3.02 | 0.907 | 0.976 | 0.000 | 1.140 |
| 3.46 | 0.914 | 0.918 | 0.000 | 0.952 |

Hop 24 takes the ion from the site of atom 9 in cell [0 −1 0] to that of atom 8. At the highest image its neighbours are Cr at 1.59, O at 2.41, O at 2.55, O at 2.56, O at 2.57, Cr at 2.76 Å. The tries that converged had saddles at 1.318, 1.318 and 1.318 eV.

| Path (Å) | x | y | z | Energy (eV) |
| --- | --- | --- | --- | --- |
| 0.00 | 0.201 | -0.066 | 0.688 | 0.257 |
| 0.52 | 0.251 | -0.071 | 0.707 | 0.464 |
| 1.04 | 0.322 | -0.064 | 0.725 | 1.057 |
| 1.55 | 0.393 | -0.047 | 0.734 | 1.155 |
| 2.08 | 0.473 | -0.025 | 0.752 | 1.318 |
| 2.61 | 0.551 | 0.010 | 0.770 | 1.155 |
| 3.14 | 0.609 | 0.047 | 0.788 | 1.034 |
| 3.66 | 0.686 | 0.065 | 0.796 | 0.442 |
| 4.17 | 0.727 | 0.077 | 0.806 | 0.492 |

Hop 25 takes the ion from the site of atom 7 in cell [0 0 0] to that of atom 1. At the highest image its neighbours are In at 2.06, Cr at 2.13, In at 2.22, O at 2.44, O at 2.64, Er at 2.70 Å. The tries that converged had saddles at 1.454, 1.454 and 1.454 eV.

| Path (Å) | x | y | z | Energy (eV) |
| --- | --- | --- | --- | --- |
| 0.00 | 0.722 | 0.073 | 0.192 | 0.000 |
| 0.64 | 0.723 | 0.082 | 0.193 | 0.193 |
| 1.28 | 0.758 | 0.125 | 0.195 | 0.573 |
| 1.91 | 0.817 | 0.195 | 0.191 | 1.240 |
| 2.54 | 0.854 | 0.276 | 0.187 | 1.454 |
| 3.18 | 0.875 | 0.343 | 0.183 | 1.324 |
| 3.80 | 0.887 | 0.434 | 0.180 | 1.060 |
| 4.42 | 0.891 | 0.528 | 0.178 | 0.608 |
| 5.02 | 0.892 | 0.606 | 0.178 | 0.256 |

Hop 26 takes the ion from the site of atom 12 in cell [0 0 0] to that of atom 6. At the highest image its neighbours are Er at 2.07, Er at 2.09, O at 2.50, O at 2.50, O at 2.77, O at 2.77 Å.

| Path (Å) | x | y | z | Energy (eV) |
| --- | --- | --- | --- | --- |
| 0.00 | 0.647 | 0.397 | 0.000 | 0.606 |
| 0.55 | 0.653 | 0.472 | 0.000 | 0.943 |
| 1.09 | 0.671 | 0.558 | 0.000 | 1.531 |
| 1.63 | 0.711 | 0.641 | 0.000 | 2.241 |
| 2.17 | 0.765 | 0.716 | 0.000 | 2.675 |
| 2.56 | 0.809 | 0.766 | 0.000 | 2.371 |
| 2.96 | 0.852 | 0.816 | 0.000 | 1.664 |
| 3.36 | 0.891 | 0.862 | 0.000 | 1.085 |
| 3.75 | 0.915 | 0.894 | 0.000 | 0.952 |

Hop 27 takes the ion from the site of atom 15 in cell [0 0 0] to that of atom 1. At the highest image its neighbours are In at 1.95, Er at 2.18, O at 2.39, Cr at 2.57, O at 2.59, O at 2.71 Å.

| Path (Å) | x | y | z | Energy (eV) |
| --- | --- | --- | --- | --- |
| 0.00 | 0.325 | 0.743 | 0.111 | 0.001 |
| 0.70 | 0.332 | 0.737 | 0.112 | 0.204 |
| 1.38 | 0.388 | 0.736 | 0.120 | 0.718 |
| 2.06 | 0.499 | 0.736 | 0.128 | 1.855 |
| 2.73 | 0.616 | 0.728 | 0.133 | 2.359 |
| 3.32 | 0.705 | 0.706 | 0.137 | 2.095 |
| 3.91 | 0.775 | 0.673 | 0.154 | 1.359 |
| 4.48 | 0.839 | 0.637 | 0.171 | 0.310 |
| 5.04 | 0.890 | 0.610 | 0.178 | 0.001 |

Hop 28 takes the ion from the site of atom 14 in cell [0 0 0] to that of atom 1. At the highest image its neighbours are In at 1.94, In at 2.03, O at 2.42, O at 2.56, Cr at 2.81, O at 2.84 Å.

| Path (Å) | x | y | z | Energy (eV) |
| --- | --- | --- | --- | --- |
| 0.00 | 0.821 | 0.265 | 0.389 | 0.001 |
| 0.66 | 0.820 | 0.267 | 0.386 | 0.191 |
| 1.32 | 0.821 | 0.275 | 0.378 | 0.341 |
| 1.99 | 0.818 | 0.302 | 0.351 | 1.024 |
| 2.67 | 0.820 | 0.349 | 0.308 | 1.862 |
| 3.36 | 0.856 | 0.384 | 0.265 | 2.124 |
| 4.02 | 0.884 | 0.444 | 0.225 | 1.734 |
| 4.70 | 0.898 | 0.531 | 0.194 | 0.636 |
| 5.39 | 0.897 | 0.613 | 0.178 | 0.001 |

Hop 29 takes the ion from the site of atom 4 in cell [−1 0 0] to that of atom 3. At the highest image its neighbours are In at 1.91, In at 2.05, O at 2.19, O at 2.44, Er at 2.83, O at 2.95 Å.

| Path (Å) | x | y | z | Energy (eV) |
| --- | --- | --- | --- | --- |
| 0.00 | -0.095 | 0.606 | 0.819 | 0.001 |
| 0.99 | -0.083 | 0.593 | 0.819 | 0.302 |
| 1.97 | 0.025 | 0.508 | 0.806 | 2.328 |
| 2.95 | 0.162 | 0.435 | 0.778 | 3.606 |
| 3.78 | 0.249 | 0.384 | 0.739 | 2.804 |
| 4.60 | 0.336 | 0.376 | 0.700 | 1.112 |
| 5.40 | 0.387 | 0.384 | 0.679 | 0.482 |
| 6.22 | 0.397 | 0.385 | 0.677 | 0.224 |
| 7.04 | 0.399 | 0.388 | 0.678 | 0.000 |

Hop 31 takes the ion from the site of atom 13 in cell [−1 0 0] to that of atom 5. At the highest image its neighbours are Er at 1.99, In at 2.07, O at 2.41, O at 2.47, O at 2.62, Er at 2.71 Å.

| Path (Å) | x | y | z | Energy (eV) |
| --- | --- | --- | --- | --- |
| 0.00 | -0.187 | 0.260 | 0.610 | 0.605 |
| 0.55 | -0.143 | 0.260 | 0.600 | 0.904 |
| 1.09 | -0.061 | 0.262 | 0.589 | 1.978 |
| 1.62 | 0.029 | 0.255 | 0.580 | 2.990 |
| 2.15 | 0.118 | 0.249 | 0.568 | 3.373 |
| 2.79 | 0.222 | 0.225 | 0.554 | 2.866 |
| 3.42 | 0.308 | 0.175 | 0.538 | 1.617 |
| 4.04 | 0.375 | 0.129 | 0.516 | 0.474 |
| 4.64 | 0.419 | 0.097 | 0.500 | 0.002 |

A hop's forward barrier is its saddle less its start, and its backward one the saddle less its end. The last column is the furthest that any other atom ends from where it began, which is large when the hop rearranges its surroundings.

| Hop | Length (Å) | Start (eV) | Saddle (eV) | End (eV) | Forward (eV) | Back (eV) | Steps | Others move (Å) |
| --- | --- | --- | --- | --- | --- | --- | --- | --- |
| 1 | 2.45 | 0.000 | ends merged | 0.001 |  |  |  | 0.02 |
| 2 | 2.65 | 0.605 | 1.208 | 0.001 | 0.603 | 1.207 | 53 | 0.35 |
| 3 | 2.66 | 0.001 | 1.355 | 0.576 | 1.354 | 0.779 | 65 | 0.33 |
| 4 | 2.69 | 0.001 | 0.833 | 0.001 | 0.832 | 0.833 | 73 | 0.34 |
| 5 | 2.69 | 0.257 | 0.667 | 0.001 | 0.411 | 0.667 | 64 | 0.41 |
| 6 | 2.70 | 0.001 | 1.034 | 0.606 | 1.033 | 0.428 | 69 | 2.10 |
| 7 | 2.70 | 0.000 | 1.146 | 0.257 | 1.146 | 0.889 | 84 | 2.31 |
| 8 | 2.72 | 0.606 | 1.113 | 0.577 | 0.507 | 0.536 | 64 | 0.38 |
| 9 | 2.74 | 0.606 | 0.996 | 0.257 | 0.390 | 0.739 | 64 | 0.47 |
| 10 | 2.80 | 0.576 | 2.006 | 0.576 | 1.430 | 1.430 | 65 | 0.32 |
| 11 | 2.81 | 0.256 | 1.174 | 0.576 | 0.918 | 0.598 | 71 | 0.40 |
| 12 | 2.81 | 0.952 | 1.510 | 0.576 | 0.558 | 0.933 | 59 | 0.31 |
| 13 | 2.84 | 0.000 | 2.146 | 0.952 | 2.146 | 1.194 | 80 | 2.17 |
| 14 | 2.89 | 0.000 | 1.196 | 0.577 | 1.196 | 0.619 | 70 | 2.11 |
| 15 | 2.89 | 0.256 | 1.412 | 0.576 | 1.156 | 0.836 | 57 | 0.38 |
| 16 | 2.89 | 0.000 | 1.374 | 0.576 | 1.374 | 0.798 | 70 | 2.18 |
| 17 | 2.90 | 0.000 | 2.147 | 0.256 | 2.147 | 1.890 | 98 | 2.11 |
| 18 | 2.92 | 0.257 | 1.177 | 0.576 | 0.921 | 0.601 | 73 | 0.55 |
| 19 | 2.93 | 0.952 | 1.278 | 0.001 | 0.326 | 1.277 | 54 | 0.36 |
| 20 | 2.95 | 0.257 | 1.373 | 0.001 | 1.116 | 1.372 | 50 | 0.38 |
| 21 | 2.98 | 0.257 | 1.636 | 0.955 | 1.379 | 0.681 | 50 | 0.40 |
| 22 | 2.98 | 0.001 | 2.680 | 0.576 | 2.679 | 2.104 | 66 | 0.41 |
| 23 | 3.05 | 0.606 | 2.385 | 0.952 | 1.779 | 1.433 | 59 | 0.26 |
| 24 | 3.06 | 0.257 | 1.318 | 0.492 | 1.061 | 0.826 | 110 | 0.48 |
| 25 | 3.17 | 0.000 | 1.454 | 0.256 | 1.454 | 1.197 | 61 | 2.14 |
| 26 | 3.18 | 0.606 | 2.675 | 0.952 | 2.069 | 1.723 | 71 | 0.28 |
| 27 | 3.24 | 0.001 | 2.359 | 0.001 | 2.358 | 2.358 | 75 | 2.15 |
| 28 | 3.28 | 0.001 | 2.124 | 0.001 | 2.124 | 2.124 | 77 | 2.16 |
| 29 | 3.40 | 0.001 | 3.606 | 0.000 | 3.606 | 3.606 | 84 | 2.17 |
| 30 | 3.46 | did not converge |  |  |  |  |  |  |
| 31 | 3.53 | 0.605 | 3.373 | 0.002 | 2.768 | 3.371 | 63 | 0.30 |

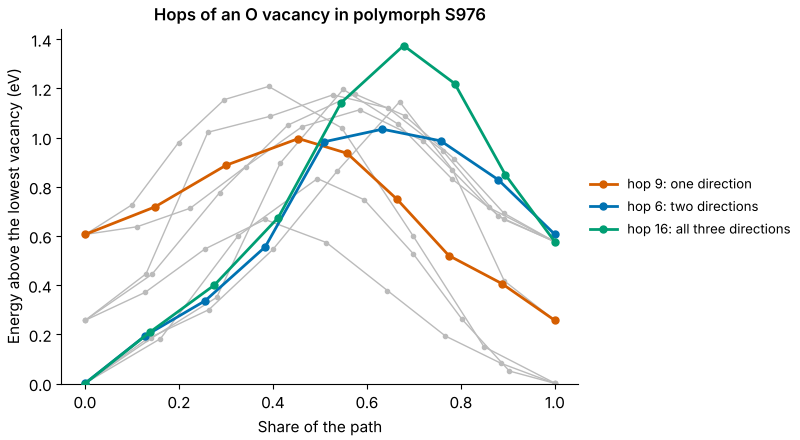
The energy along the ten lowest hops of an O vacancy in polymorph S976, and 1 more that opens a way across, with a point for each image of the band. Those whose ends merged are left out. The coloured ones are those that first open a way across the crystal.

The ends also give a vacancy's energy on each kind of site. Where the lowest and highest differ, the vacancy can relax in more than one way.

| Atoms | Lowest end (eV) | Highest end (eV) |
| --- | --- | --- |
| 1, 2, 3 and 4 | 0.000 | 0.001 |
| 13, 14, 15 and 16 | 0.001 | 0.002 |
| 7, 8, 9 and 10 | 0.256 | 0.492 |
| 17, 18, 19 and 20 | 0.576 | 0.577 |
| 5 and 6 | 0.605 | 0.606 |
| 11 and 12 | 0.952 | 0.955 |

An easy hop may only rattle a vacancy between two sites. So the hops and their copies under the symmetry were added in order of their saddles, until they joined a site to its own image in another cell. That saddle, measured from the lowest vacancy, is the barrier to crossing the crystal.

| Crosses | Barrier (eV) | Set by hop |
| --- | --- | --- |
| along [0 0 1] | 0.996 | 9 |
| within the (0 1 0) planes | 1.034 | 6 |
| in all three directions | 1.374 | 16 |

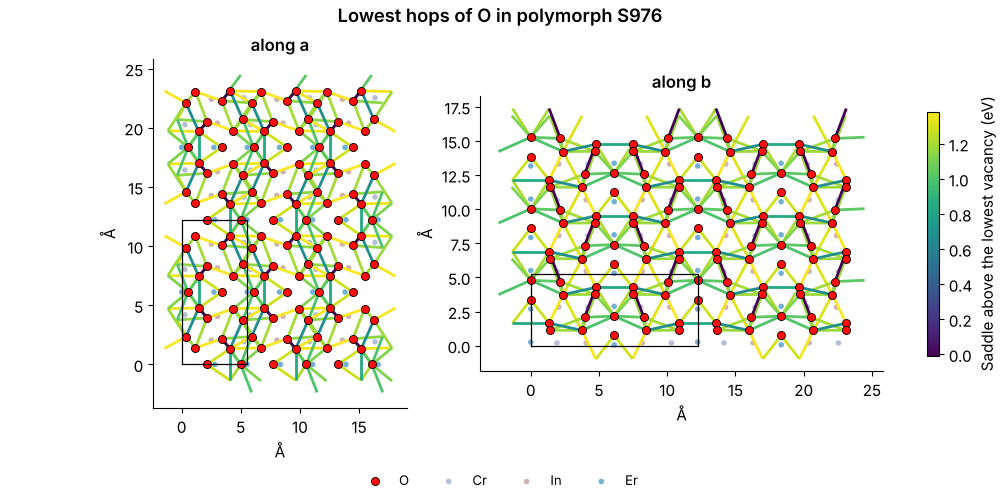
The O sites of polymorph S976 (outlined) and the hops between them whose saddles lie at most 1.37 eV above the lowest vacancy, drawn as straight lines and coloured by that height. They cross the crystal in all three directions. The black outline is the smallest cell (a, b, c = 5.24, 5.54, 12.23 Å; α, β, γ = 90°, 90°, 90°), whose axes needn't be the conventional cell's. Hops that overlap in projection may lie at different depths. Some lines join two sites that share one split vacancy.

A vacancy's strain and charge reach its images, so the limiting hops were found again in 4×3×2 cells (768 sites, 16.6 Å wide). The largest of the changes in a hop's forward barrier, its backward barrier and its saddle's height above the band's lowest point is taken as the error, or 0.01 eV if it's less.

| Hop | The band's energies in the larger box (eV) | Forward and back there (eV) | In the first box (eV) |
| --- | --- | --- | --- |
| 6 | 0.000, 0.210, 0.429, 0.850, 1.031, 0.988, 0.981, 0.730, 0.608 | 1.031, 0.424 | 1.033, 0.428 |
| 9 | 0.000, 0.034, 0.110, 0.194, 0.274, 0.305, 0.138, 0.074, -0.376 | 0.305, 0.681 | 0.390, 0.739 |
| 16 | 0.000, 0.212, 0.424, 0.647, 0.988, 1.216, 1.092, 0.734, 0.475 | 1.216, 0.742 | 1.374, 0.798 |

In hop 16 the difference between the ends, or the band's dip below its start, changes by over 0.1 eV, so the vacancy relaxed differently in the larger box.

An O vacancy crosses the crystal along [0 0 1] over 1.00 ± 0.09 eV, within the (0 1 0) planes over 1.03 ± 0.01 eV and in all three directions over 1.37 ± 0.16 eV. The error is the change in the limiting hop's own barrier in a larger box,
  though a way in more directions may need an earlier row's hop too, and share its error. It leaves out any change in that hop's height above the lowest vacancy, and the potential's own error. Of the 31 bands, 1 did not converge and is left out, so an easier way may exist.

With no vacancies put in, no diffusion of O through the framework was resolved in 40 ps at up to 1800 K.

### Diffusion of O with vacancies

A perfect crystal this small has no vacancies, so 4 of its 180 O ions were taken out, the first at random and the rest far from it, and the cell was given a charge of +8. That stands for a doped sample whose dopants don't trap the vacancies. Each run had the lattice of the perfect crystal at its temperature, settled for 10 ps and was followed for 120 ps. D is a sixth of the slope of the mean squared displacement, between a tenth and four tenths of the run, with an error from resampling the ions. A hop is a move of over 1.8 Å in 2 ps. A run counts if under a tenth of the other atoms ended over 2 Å from where they began, and either D is over three times its error with ten ions beyond 2 Å, or over twice its error with five beyond 6 Å.

| Time (ps) | 1300 K (Å²) | 1420 K (Å²) | 1550 K (Å²) | 1670 K (Å²) | 1800 K (Å²) |
| --- | --- | --- | --- | --- | --- |
| 0.1 | 0.159 | 0.186 | 0.207 | 0.228 | 0.265 |
| 0.2 | 0.185 | 0.218 | 0.243 | 0.269 | 0.316 |
| 0.3 | 0.186 | 0.223 | 0.250 | 0.280 | 0.335 |
| 0.6 | 0.183 | 0.221 | 0.251 | 0.278 | 0.349 |
| 1.1 | 0.202 | 0.250 | 0.289 | 0.319 | 0.423 |
| 2.0 | 0.224 | 0.288 | 0.341 | 0.371 | 0.517 |
| 3.6 | 0.251 | 0.356 | 0.424 | 0.466 | 0.680 |
| 6.6 | 0.302 | 0.478 | 0.570 | 0.622 | 0.975 |
| 12.0 | 0.379 | 0.671 | 0.802 | 0.887 | 1.523 |
| 18.0 | 0.455 | 0.896 | 1.075 | 1.167 | 2.132 |
| 24.0 | 0.545 | 1.110 | 1.346 | 1.453 | 2.733 |
| 30.0 | 0.617 | 1.316 | 1.593 | 1.712 | 3.264 |
| 36.0 | 0.693 | 1.524 | 1.875 | 1.967 | 3.916 |
| 42.0 | 0.766 | 1.685 | 2.149 | 2.268 | 4.376 |
| 48.0 | 0.837 | 1.846 | 2.403 | 2.595 | 4.797 |

The Nernst–Einstein conductivity is σ = n q² D / kT, which takes the ions to move independently. The second conductivity uses the displacement of all the ions together over 5 ps, which includes their correlations but is noisier, and counts hops that are later undone. Where under two ions went beyond 6 Å, the motion may be only local, and both are upper limits.

| T (K) | Hops | Ions beyond 2 Å | Beyond 6 Å | Other atoms moved (%) | D (cm²/s) | Principal values of D (cm²/s) | σ, independent (S/cm) | σ, together (S/cm) |
| --- | --- | --- | --- | --- | --- | --- | --- | --- |
| 1300 | 57 | 31 | 0 | 0 | at most 2.13e-7 ± 5.00e-8 | 3.19e-7, 1.69e-7, 1.51e-7 | 6.37e-2 | 1.75e-1 ± 3.63e-2 |
| 1420 | 93 | 57 | 1 | 0 | at most 5.47e-7 ± 7.62e-8 | 7.47e-7, 5.13e-7, 3.82e-7 | 1.49e-1 | 2.54e-1 ± 4.17e-2 |
| 1550 | 120 | 86 | 1 | 0 | at most 7.42e-7 ± 1.03e-7 | 1.03e-6, 6.20e-7, 5.78e-7 | 1.84e-1 | 3.23e-1 ± 5.69e-2 |
| 1670 | 119 | 73 | 3 | 0 | 7.78e-7 ± 1.18e-7 | 1.05e-6, 7.00e-7, 5.82e-7 | 1.78e-1 | 3.91e-1 ± 8.21e-2 |
| 1800 | 252 | 112 | 11 | 0 | 1.54e-6 ± 1.45e-7 | 2.04e-6, 1.46e-6, 1.11e-6 | 3.24e-1 | 8.00e-1 ± 1.61e-1 |

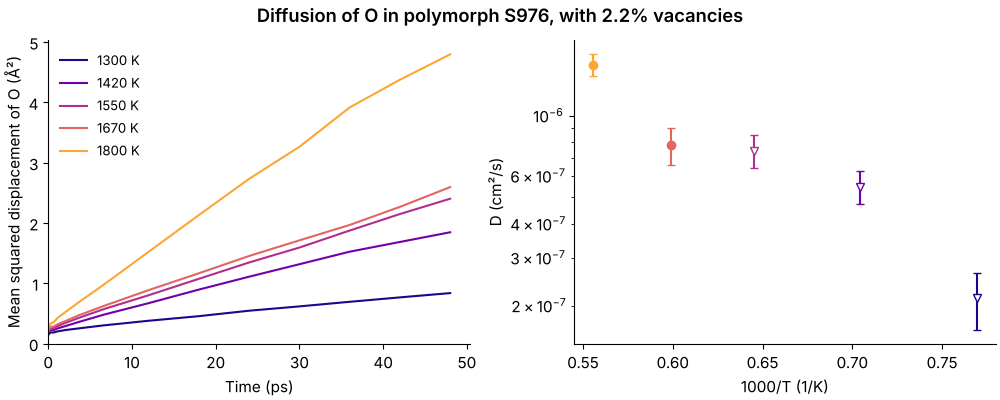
The mean squared displacement of O in polymorph S976 with 2.2% of its sites empty, and its diffusion coefficient against inverse temperature in the runs with a resolved D and an intact framework. Open triangles are upper limits, from runs in which under two ions went 6 Å, and no line is fitted to them.

At 1800 K the slope is 0.09221 Å²/ps, so D = 0.09221/6 Å²/ps = 1.54 × 10⁻⁶ cm²/s. There n = 176/3450 Å³ = 5.10 × 10²² cm⁻³, q = 2e and kT = 0.1551 eV. So σ = 5.10 × 10²² × 2² × 1.602 × 10⁻¹⁹ × 1.54 × 10⁻⁶ / 0.1551 = 3.24 × 10⁻¹ S/cm.

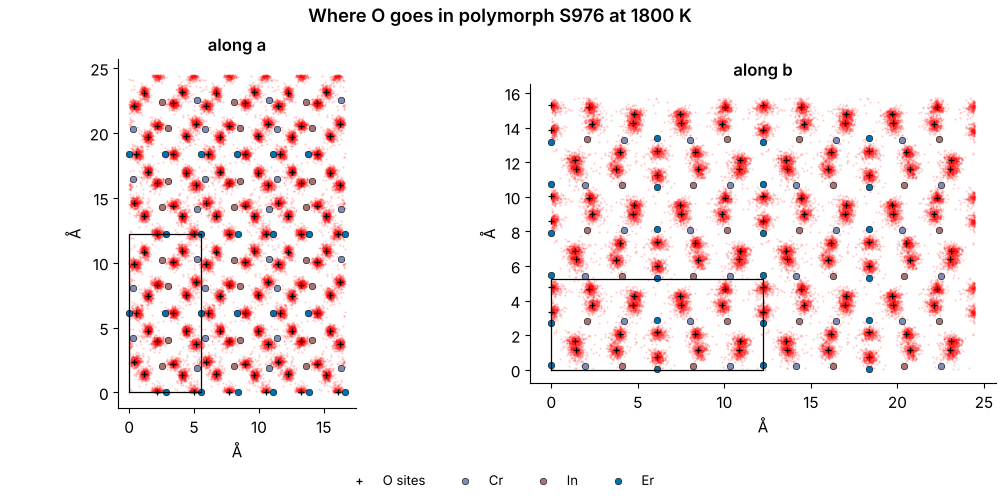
The positions that O took in polymorph S976 at 1800 K (small dots), from 40 frames folded into one cell and repeated. Crosses are its sites at rest, and circles the other atoms.

With 4 vacancies on 180 O sites (2.2%), O has a D of 1.5 × 10⁻⁶ cm²/s at 1800 K, which by Nernst and Einstein is a conductivity of 3.2 × 10⁻¹ S/cm. Under three of the runs that count showed ions travelling beyond 6 Å, which is too few for an activation energy. The number of vacancies was chosen and not calculated, and an undoped crystal would usually have far fewer and conduct less.

Further known sources of error: forms, sites, paths or phases that the search missed.

